# Simulated properties of K2TlAgHg2Sb6O18, polymorph F1-3

The nominal charges in K2TlAgHg2Sb6O18 are K +1, Tl +1, Ag +1, Hg +1, Sb +5 and O -2. A structure search gave the polymorphs and their orderings their names. “The learned potential” is the interatomic potential of that search. Our DFT code, like VASP, is a plane-wave DFT code. These logs supplement a report on the compound, whose other calculations supply the inputs that aren't derived here.

F1-3, an ordered state, as relaxed in r²SCAN+rVV10 with no U, in fractional coordinates:
Cc; a 23.226, b 10.439, c 7.344, α 90.0, β 108.1, γ 90.0
K 4a 0.864 0.765 0.732
K 4a 0.790 0.013 0.929
Tl 4a 0.962 0.544 0.701
Ag 4a 0.043 0.244 0.412
Hg 4a 0.671 0.698 0.592
Hg 4a 0.112 0.033 0.338
Sb 4a 0.710 0.748 0.075
Sb 4a 0.043 0.251 0.899
Sb 4a 0.625 0.002 0.226
Sb 4a 0.876 0.750 0.236
Sb 4a 0.959 0.999 0.567
Sb 4a 0.793 0.497 0.906
O 4a 0.625 0.069 0.975
O 4a 0.626 0.681 0.984
O 4a 0.058 0.375 0.712
O 4a 0.691 0.881 0.236
O 4a 0.689 0.864 0.837
O 4a 0.060 0.377 0.108
O 4a 0.961 0.075 0.321
O 4a 0.960 0.683 0.318
O 4a 0.895 0.878 0.063
O 4a 0.025 0.874 0.576
O 4a 0.029 0.883 0.194
O 4a 0.894 0.877 0.447
O 4a 0.791 0.570 0.656
O 4a 0.793 0.179 0.651
O 4a 0.728 0.377 0.397
O 4a 0.859 0.373 0.918
O 4a 0.860 0.380 0.527
O 4a 0.728 0.372 0.790
K has 6 O at 2.55–2.73 Å; Tl has 5 O at 2.53–2.90 Å; Ag has 6 O at 2.52–2.77 Å; Hg has 3 O at 2.36–2.69 Å; Sb has 6 O at 1.95–2.05 Å.
By those neighbours, the K polyhedra share corners with one another and form chains; no two Tl share an anion; no two Ag share an anion; no two Hg share an anion; the Sb polyhedra share corners with one another and form a three-dimensional network. All the bonds between cations and anions together form a three-dimensional network.

A calculation below may use another cell or other axes, or relax the structure again.

## Charges and bonding of K2TlAgHg2Sb6O18 in polymorph F1-3

It is one ordered structure, in space group Cc.

Bader's analysis divides space at the surfaces across which the electron density has no gradient, so that each nucleus has a basin. The basins were found in the density of all electrons, rebuilt from the projector-augmented waves, with the weights of Yu and Trinkle in critic2. The smooth valence density was then added up in them, since a grid can't resolve the cusps at the nuclei.

The cell has 60 atoms, and these vectors in Å, which fix the axes x, y and z and all fractional coordinates: a₁ = (7.3441, -0.0014, -0.0017); a₂ = (0.0035, 10.4386, 0.0009); a₃ = (3.6067, 5.2177, 11.0396). The density is that of r²SCAN+rVV10 in VASP at 600 eV, on a 3×2×2 mesh of k-points, and is tabulated on a grid of 108×150×192 points.

```
       N       E                     dE             d eps       ncg     rms          rms(c)
DAV:   1    -0.969349168413E+03   -0.96935E+03   -0.17491E+01 10408   0.380E+01    0.641E+00
DAV:   2    -0.969049133213E+03    0.30004E+00   -0.22631E+00 10072   0.195E+01    0.301E+00
DAV:   3    -0.969030099356E+03    0.19034E-01   -0.60651E-01 10920   0.829E+00    0.143E+00
DAV:   4    -0.969046855618E+03   -0.16756E-01   -0.19981E-01 10520   0.359E+00    0.977E-01
DAV:   5    -0.969053839061E+03   -0.69834E-02   -0.56269E-02 10936   0.187E+00    0.671E-01
DAV:   6    -0.969051631455E+03    0.22076E-02   -0.18015E-02  9688   0.154E+00    0.280E-01
DAV:   7    -0.969051837579E+03   -0.20612E-03   -0.64280E-03 10744   0.490E-01    0.103E-01
DAV:   8    -0.969052004292E+03   -0.16671E-03   -0.18176E-03  9216   0.342E-01    0.104E-01
DAV:   9    -0.969052042440E+03   -0.38148E-04   -0.41707E-04  6720   0.117E-01    0.121E-01
DAV:  10    -0.969052102563E+03   -0.60124E-04   -0.35890E-04  7120   0.169E-01    0.128E-01
DAV:  11    -0.969052159188E+03   -0.56624E-04   -0.19526E-04  7016   0.101E-01    0.142E-01
DAV:  12    -0.969052105272E+03    0.53916E-04   -0.61027E-05  5248   0.994E-02    0.117E-01
DAV:  13    -0.969052076770E+03    0.28502E-04   -0.18408E-05  4144   0.616E-02    0.101E-01
DAV:  14    -0.969052056481E+03    0.20289E-04   -0.19002E-05  4216   0.616E-02    0.888E-02
DAV:  15    -0.969052037897E+03    0.18584E-04   -0.49551E-05  4736   0.617E-02    0.716E-02
DAV:  16    -0.969052038348E+03   -0.45089E-06   -0.10386E-05  3904   0.484E-02
   1 F= -.96905204E+03 E0= -.96905204E+03  d E =-.157875E-63
```

This is critic2's table, with the atoms in order of atomic number. Volumes are in bohr³, each of 0.14818 Å³. The last column has the valence electrons in each basin, and the columns cp, ncp and mult, which label the sites, aren't used. Nor are Pop and Lap, the sums of the whole density and its Laplacian, which the cusps spoil.

```
* Integrated atomic properties
# Integrable properties 1 to 4
# Id   cp   ncp   Name  Z   mult     Volume            Pop             Lap          electrons
  1    1    1      O    8   --   8.83817250E+01  9.30901010E+00 -2.02493197E+00  7.26237078E+00
  2    2    2      O    8   --   8.41661861E+01  9.22838586E+00  4.40557999E+00  7.25276208E+00
  3    3    3      O    8   --   8.81543504E+01  9.27782752E+00  4.30788903E+00  7.26818971E+00
  4    4    4      O    8   --   9.87063272E+01  9.27505686E+00 -6.17811260E-02  7.29420477E+00
  5    5    5      O    8   --   9.45632664E+01  9.21811958E+00  4.57404254E-01  7.25390546E+00
  6    6    6      O    8   --   8.65298497E+01  9.28092861E+00 -6.27167054E-01  7.27812012E+00
  7    7    7      O    8   --   8.84484354E+01  9.25142201E+00  2.76982662E-01  7.26295303E+00
  8    8    8      O    8   --   8.40066405E+01  9.22499410E+00  2.21431153E+00  7.25141479E+00
  9    9    9      O    8   --   9.91481119E+01  9.27382550E+00  1.83291783E+00  7.29853165E+00
  10   10   10     O    8   --   8.79877043E+01  9.25122031E+00 -1.34277131E+00  7.26443493E+00
  11   11   11     O    8   --   8.61348555E+01  9.28379901E+00  3.57437059E-01  7.27413507E+00
  12   12   12     O    8   --   9.46384629E+01  9.21859265E+00 -3.20513737E-01  7.25665573E+00
  13   13   13     O    8   --   8.97650425E+01  9.24132084E+00  1.58667445E+00  7.27729372E+00
  14   14   14     O    8   --   8.85036039E+01  9.26274038E+00  1.18642030E+00  7.27885543E+00
  15   15   15     O    8   --   9.47663216E+01  9.32465819E+00  4.64983698E+00  7.31005532E+00
  16   16   16     O    8   --   8.26718785E+01  9.25070588E+00 -2.50096390E-01  7.25650698E+00
  17   17   17     O    8   --   8.24673386E+01  9.24539350E+00 -3.48120632E-01  7.23827336E+00
  18   18   18     O    8   --   9.28062481E+01  9.31852231E+00 -3.79682039E-01  7.30628012E+00
  19   19   19     O    8   --   8.97009669E+01  9.26693704E+00  1.73884491E+00  7.27715204E+00
  20   20   20     O    8   --   8.84845488E+01  9.26646005E+00 -1.27295349E+00  7.27923120E+00
  21   21   21     O    8   --   8.30151223E+01  9.24694464E+00  5.40707297E+00  7.25953188E+00
  22   22   22     O    8   --   9.43284763E+01  9.28975858E+00 -1.03819054E-01  7.30614660E+00
  23   23   23     O    8   --   9.23793501E+01  9.31761540E+00  3.79738436E-01  7.30275780E+00
  24   24   24     O    8   --   8.27446145E+01  9.26768968E+00 -5.32384756E-01  7.24144837E+00
  25   25   25     O    8   --   9.44697582E+01  9.33374915E+00  1.93871792E+00  7.28743692E+00
  26   26   26     O    8   --   9.41971510E+01  9.27485784E+00  8.31856913E-01  7.30624767E+00
  27   27   27     O    8   --   8.55057537E+01  9.24677732E+00  3.79803150E+00  7.25255456E+00
  28   28   28     O    8   --   9.01987906E+01  9.27815841E+00  3.24466050E-01  7.28969797E+00
  29   29   29     O    8   --   9.52032601E+01  9.27272215E+00 -6.21915021E-02  7.28490653E+00
  30   30   30     O    8   --   9.58171890E+01  9.26142028E+00 -4.72984145E-02  7.26978925E+00
  31   31   31     O    8   --   9.42722517E+01  9.31116232E+00  1.76730101E+01  7.28699909E+00
  32   32   32     O    8   --   9.42350533E+01  9.28418900E+00 -1.34565442E+00  7.30652878E+00
  33   33   33     O    8   --   9.06239646E+01  9.31459886E+00  3.49374027E+00  7.29386954E+00
  34   34   34     O    8   --   8.49106052E+01  9.25137746E+00 -4.39864355E+00  7.24711344E+00
  35   35   35     O    8   --   9.53369465E+01  9.23188104E+00  4.20812270E+00  7.26522408E+00
  36   36   36     O    8   --   9.55377604E+01  9.30045945E+00  1.14671432E+00  7.28889120E+00
  37   37   37     K    19  --   1.28125618E+02  1.79465993E+01 -9.25862534E-01  8.15921974E+00
  38   38   38     K    19  --   1.27956596E+02  2.03967565E+01 -8.05113877E+00  8.15841507E+00
  39   39   39     K    19  --   1.35405799E+02  1.81521400E+01 -6.88088705E-02  8.14855285E+00
  40   40   40     K    19  --   1.35338716E+02  1.80620526E+01  9.41457039E-01  8.14840904E+00
  41   41   41     Ag   47  --   1.22607750E+02  4.46306342E+01 -1.00227572E+00  1.83738198E+01
  42   42   42     Ag   47  --   1.22729678E+02  4.46215309E+01 -1.59614617E-03  1.83746312E+01
  43   43   43     Sb   51  --   6.06051904E+01  4.88453436E+01 -6.37472525E+00  1.19123593E+01
  44   44   44     Sb   51  --   6.02555227E+01  4.62496295E+01  1.12429090E-01  1.19133514E+01
  45   45   45     Sb   51  --   6.06118352E+01  4.67214260E+01  4.09218879E-01  1.19149273E+01
  46   46   46     Sb   51  --   6.05563820E+01  4.59807150E+01 -5.36645592E+00  1.19141078E+01
  47   47   47     Sb   51  --   6.05382787E+01  4.64790940E+01 -4.47167335E+00  1.19172439E+01
  48   48   48     Sb   51  --   6.01234297E+01  4.59328263E+01 -6.51736611E-02  1.19023981E+01
  49   49   49     Sb   51  --   6.08380865E+01  4.61344882E+01 -6.78249927E-01  1.19216446E+01
  50   50   50     Sb   51  --   6.08243290E+01  4.64933475E+01 -9.77726450E+00  1.19216810E+01
  51   51   51     Sb   51  --   6.03255726E+01  4.59919186E+01 -2.22855203E+00  1.19056296E+01
  52   52   52     Sb   51  --   6.04168279E+01  4.63876624E+01 -6.75382389E-02  1.19085864E+01
  53   53   53     Sb   51  --   6.04376024E+01  4.72676549E+01 -1.11996092E+00  1.19056860E+01
  54   54   54     Sb   51  --   6.04267408E+01  4.75832284E+01 -9.68458307E+00  1.19059353E+01
  55   55   55     Hg   80  --   1.56411415E+02  7.54124732E+01 -8.98513004E-01  1.93465829E+01
  56   56   56     Hg   80  --   1.43637661E+02  7.28701235E+01 -7.26746175E-01  1.93223348E+01
  57   57   57     Hg   80  --   1.43650594E+02  7.51413992E+01  4.52189099E+00  1.93217675E+01
  58   58   58     Hg   80  --   1.56820769E+02  8.29080735E+01 -1.47639450E+01  1.93471449E+01
  59   59   59     Tl   81  --   1.80051992E+02  7.46886480E+01 -1.44804552E-01  1.42129486E+01
  60   60   60     Tl   81  --   1.79937833E+02  7.64818287E+01  1.13351109E+01  1.42121555E+01
------------------------------------------------------------------------------------------------
  Sum                            5.71144213E+03  1.51513288E+03 -1.65396585E-11  5.80000003E+02
```

critic2 took 13.7 s, reading the grids included, with 16 threads (AMD EPYC).

The basins hold 580.000 of the cell's 580 valence electrons, and fill 846.35 of its 846.35 Å³. An atom's charge is the valence count that the calculation gives it, less the electrons N in its basin. Its radius is that of a sphere of the basin's volume.

| Site | Atoms | Fractional position | Valence | N | Charge (e) | Volume (Å³) | Radius (Å) |
| --- | --- | --- | --- | --- | --- | --- | --- |
| K1 | 2 | 0.268 0.150 0.479 | 9 | 8.159 | +0.841 | 18.97 | 1.65 |
| K2 | 2 | 0.071 0.473 0.330 | 9 | 8.149 | +0.851 | 20.06 | 1.69 |
| Tl | 2 | 0.299 0.832 0.675 | 15 | 14.213 | +0.787 | 26.67 | 1.85 |
| Ag | 2 | 0.588 0.451 0.836 | 19 | 18.374 | +0.626 | 18.18 | 1.63 |
| Hg1 | 2 | 0.408 0.277 0.092 | 20 | 19.347 | +0.653 | 23.21 | 1.77 |
| Hg2 | 2 | 0.662 0.170 0.975 | 20 | 19.322 | +0.678 | 21.29 | 1.72 |
| Sb1 | 2 | 0.925 0.288 0.171 | 15 | 11.910 | +3.090 | 8.97 | 1.29 |
| Sb2 | 2 | 0.101 0.458 0.837 | 15 | 11.915 | +3.085 | 8.95 | 1.29 |
| Sb3 | 2 | 0.774 0.626 0.001 | 15 | 11.915 | +3.086 | 8.98 | 1.29 |
| Sb4 | 2 | 0.764 0.123 0.502 | 15 | 11.904 | +3.096 | 8.92 | 1.29 |
| Sb5 | 2 | 0.433 0.289 0.669 | 15 | 11.922 | +3.078 | 9.01 | 1.29 |
| Sb6 | 2 | 0.094 0.953 0.337 | 15 | 11.906 | +3.094 | 8.96 | 1.29 |
| O1 | 2 | 0.025 0.694 0.001 | 6 | 7.263 | -1.263 | 13.10 | 1.46 |
| O2 | 2 | 0.016 0.304 0.003 | 6 | 7.252 | -1.252 | 12.46 | 1.44 |
| O3 | 2 | 0.288 0.566 0.867 | 6 | 7.266 | -1.266 | 13.05 | 1.46 |
| O4 | 2 | 0.764 0.439 0.132 | 6 | 7.296 | -1.296 | 14.66 | 1.52 |
| O5 | 2 | 0.163 0.424 0.128 | 6 | 7.255 | -1.255 | 14.02 | 1.50 |
| O6 | 2 | 0.892 0.567 0.871 | 6 | 7.276 | -1.276 | 12.79 | 1.45 |
| O7 | 2 | 0.679 0.363 0.673 | 6 | 7.277 | -1.277 | 13.30 | 1.47 |
| O8 | 2 | 0.682 0.973 0.670 | 6 | 7.279 | -1.279 | 13.11 | 1.46 |
| O9 | 2 | 0.937 0.232 0.540 | 6 | 7.308 | -1.308 | 14.01 | 1.50 |
| O10 | 2 | 0.424 0.099 0.800 | 6 | 7.258 | -1.258 | 12.28 | 1.43 |
| O11 | 2 | 0.806 0.104 0.808 | 6 | 7.240 | -1.240 | 12.24 | 1.43 |
| O12 | 2 | 0.553 0.232 0.538 | 6 | 7.305 | -1.305 | 13.72 | 1.49 |
| O13 | 2 | 0.344 0.028 0.333 | 6 | 7.287 | -1.287 | 13.98 | 1.49 |
| O14 | 2 | 0.349 0.636 0.336 | 6 | 7.306 | -1.306 | 13.96 | 1.49 |
| O15 | 2 | 0.603 0.898 0.207 | 6 | 7.250 | -1.250 | 12.63 | 1.44 |
| O16 | 2 | 0.082 0.764 0.468 | 6 | 7.292 | -1.292 | 13.40 | 1.47 |
| O17 | 2 | 0.473 0.769 0.470 | 6 | 7.287 | -1.287 | 14.13 | 1.50 |
| O18 | 2 | 0.210 0.893 0.207 | 6 | 7.268 | -1.268 | 14.16 | 1.50 |

For an error bar the charges were found again in r²SCAN with lighter settings: 500 eV, a 2×1×1 mesh, a grid of 90×128×150 points and no rVV10.

```
* Integrated atomic properties
# Integrable properties 1 to 4
# Id   cp   ncp   Name  Z   mult     Volume            Pop             Lap          electrons
  1    1    1      O    8   --   8.84758480E+01  9.30249047E+00 -2.79883364E+00  7.25918433E+00
  2    2    2      O    8   --   8.37493887E+01  9.19114564E+00  1.97151014E+00  7.24545384E+00
  3    3    3      O    8   --   8.81906347E+01  9.26731038E+00 -3.59205196E+00  7.26936171E+00
  4    4    4      O    8   --   9.87561280E+01  9.32474304E+00  7.23056010E-01  7.29736542E+00
  5    5    5      O    8   --   9.46007319E+01  9.20779921E+00 -2.25269970E+00  7.25723854E+00
  6    6    6      O    8   --   8.64436959E+01  9.22730597E+00 -2.38984242E+00  7.27963790E+00
  7    7    7      O    8   --   8.85255251E+01  9.30712533E+00 -2.98193327E+00  7.25938030E+00
  8    8    8      O    8   --   8.36538893E+01  9.18292358E+00  5.96592018E+00  7.24478923E+00
  9    9    9      O    8   --   9.89692048E+01  9.30438266E+00  7.49448081E+00  7.29922139E+00
  10   10   10     O    8   --   8.81228267E+01  9.26976782E+00 -1.80821674E+00  7.26709951E+00
  11   11   11     O    8   --   8.61614881E+01  9.27478469E+00  4.90332562E+00  7.27657000E+00
  12   12   12     O    8   --   9.46120212E+01  9.21679998E+00  4.57020656E-01  7.25892064E+00
  13   13   13     O    8   --   8.96064364E+01  9.27116612E+00 -2.97095349E+00  7.27479049E+00
  14   14   14     O    8   --   8.80646061E+01  9.20613735E+00  8.14742627E+00  7.27267088E+00
  15   15   15     O    8   --   9.46337176E+01  9.29792116E+00  2.08198256E+00  7.31148510E+00
  16   16   16     O    8   --   8.27064861E+01  9.29591948E+00 -1.29430585E+00  7.25870652E+00
  17   17   17     O    8   --   8.24989573E+01  9.17499308E+00  2.80111398E+00  7.24047143E+00
  18   18   18     O    8   --   9.26913118E+01  9.26746057E+00 -2.50675082E+00  7.30910323E+00
  19   19   19     O    8   --   8.96076483E+01  9.30690294E+00 -5.81410492E+00  7.27473782E+00
  20   20   20     O    8   --   8.78971820E+01  9.20461782E+00  1.65375631E+00  7.27262774E+00
  21   21   21     O    8   --   8.29159632E+01  9.52100710E+00  4.59946931E-01  7.26035328E+00
  22   22   22     O    8   --   9.43964031E+01  9.33739207E+00 -9.47286470E-01  7.30911533E+00
  23   23   23     O    8   --   9.24278785E+01  9.28375644E+00  7.42045172E-01  7.30627635E+00
  24   24   24     O    8   --   8.26535209E+01  9.18803338E+00  2.32900687E+00  7.24231610E+00
  25   25   25     O    8   --   9.42354881E+01  9.30919380E+00 -1.46544975E+00  7.28575313E+00
  26   26   26     O    8   --   9.35735273E+01  9.22899239E+00  8.88919162E+00  7.30060340E+00
  27   27   27     O    8   --   8.53258271E+01  9.36749850E+00  9.10339613E-02  7.25309705E+00
  28   28   28     O    8   --   9.02281867E+01  9.25546629E+00  5.04644226E-01  7.29261973E+00
  29   29   29     O    8   --   9.53159024E+01  9.21523007E+00 -1.90838303E+00  7.28813200E+00
  30   30   30     O    8   --   9.57227990E+01  9.31397655E+00 -1.39543597E-01  7.27119812E+00
  31   31   31     O    8   --   9.40930193E+01  9.38949820E+00 -8.15981853E+00  7.28571553E+00
  32   32   32     O    8   --   9.35599095E+01  9.23082205E+00  3.68752348E+00  7.30055307E+00
  33   33   33     O    8   --   9.04706154E+01  9.22360289E+00  7.34901246E-01  7.29482653E+00
  34   34   34     O    8   --   8.49402477E+01  9.22557612E+00  8.38821518E-01  7.25113446E+00
  35   35   35     O    8   --   9.54435324E+01  9.41152254E+00 -1.24026334E+01  7.26857442E+00
  36   36   36     O    8   --   9.55424787E+01  9.21815681E+00 -6.45877230E-02  7.29048757E+00
  37   37   37     K    19  --   1.28485140E+02  2.02434563E+01  3.97224752E+00  8.15985332E+00
  38   38   38     K    19  --   1.28426175E+02  1.79032076E+01  2.78838800E-01  8.15928644E+00
  39   39   39     K    19  --   1.35813303E+02  1.72485723E+01  4.75867389E-01  8.14944267E+00
  40   40   40     K    19  --   1.35629188E+02  1.74697569E+01 -7.58471165E-01  8.14893862E+00
  41   41   41     Ag   47  --   1.23112388E+02  4.52854906E+01  1.26264107E+00  1.83776665E+01
  42   42   42     Ag   47  --   1.23084195E+02  4.47214649E+01  4.87014016E-02  1.83774409E+01
  43   43   43     Sb   51  --   6.08535104E+01  4.59724747E+01 -1.88394207E+00  1.19140546E+01
  44   44   44     Sb   51  --   6.06264868E+01  4.60564004E+01 -4.92345285E-01  1.19168831E+01
  45   45   45     Sb   51  --   6.07220973E+01  4.68700238E+01  2.15224498E+00  1.19149785E+01
  46   46   46     Sb   51  --   6.07011088E+01  4.67544260E+01 -4.89556743E+00  1.19150834E+01
  47   47   47     Sb   51  --   6.07847806E+01  4.62434795E+01 -3.93782961E+00  1.19193841E+01
  48   48   48     Sb   51  --   6.04292391E+01  4.68607708E+01 -3.45935680E-01  1.19036939E+01
  49   49   49     Sb   51  --   6.09046384E+01  4.73653028E+01  2.40986212E+00  1.19209591E+01
  50   50   50     Sb   51  --   6.09256708E+01  4.60988680E+01 -2.50693943E-02  1.19224592E+01
  51   51   51     Sb   51  --   6.05676069E+01  4.69247389E+01 -5.09720785E+00  1.19074921E+01
  52   52   52     Sb   51  --   6.07443464E+01  4.62691872E+01  1.69551771E-01  1.19120618E+01
  53   53   53     Sb   51  --   6.05260264E+01  4.54161372E+01  2.07777287E+00  1.19055648E+01
  54   54   54     Sb   51  --   6.05307593E+01  4.53444058E+01  5.09950208E-01  1.19059082E+01
  55   55   55     Hg   80  --   1.56238834E+02  7.30062560E+01  3.45892483E-01  1.93401104E+01
  56   56   56     Hg   80  --   1.43683875E+02  7.57142343E+01  7.51883558E+00  1.93206357E+01
  57   57   57     Hg   80  --   1.43724094E+02  7.22916831E+01 -5.24399239E-01  1.93202367E+01
  58   58   58     Hg   80  --   1.56505575E+02  7.41210139E+01  5.96570967E+00  1.93406811E+01
  59   59   59     Tl   81  --   1.79845025E+02  7.56255466E+01 -7.19206621E+00  1.42091801E+01
  60   60   60     Tl   81  --   1.79765041E+02  8.89065970E+01 -3.01459421E+00  1.42084463E+01
------------------------------------------------------------------------------------------------
  Sum                            5.71144213E+03  1.51253492E+03 -3.10165227E-11  5.80000014E+02
```

critic2 took 4.9 s, reading the grids included, with 16 threads (Intel(R) Xeon(R) Processor).

Then they were found with those settings in the hybrid HSE06.

```
       N       E                     dE             d eps       ncg     rms          rms(c)
DAV:   1    -0.407121685971E+03   -0.40712E+03   -0.76123E+00  2176   0.156E+01    0.175E+00
DAV:   2    -0.407255802169E+03   -0.13412E+00   -0.10690E+00  2408   0.696E+00    0.213E+00
DAV:   3    -0.407268480839E+03   -0.12679E-01   -0.18331E-01  2024   0.252E+00    0.175E+00
DAV:   4    -0.407271649892E+03   -0.31691E-02   -0.70524E-02  1904   0.163E+00    0.143E+00
DAV:   5    -0.407273503251E+03   -0.18534E-02   -0.29364E-02  1576   0.106E+00    0.103E+00
DAV:   6    -0.407273760709E+03   -0.25746E-03   -0.97826E-03  1264   0.817E-01    0.791E-01
DAV:   7    -0.407273368550E+03    0.39216E-03   -0.19227E-03   704   0.579E-01    0.584E-01
DAV:   8    -0.407273128840E+03    0.23971E-03   -0.13903E-03   704   0.601E-01    0.436E-01
DAV:   9    -0.407273025862E+03    0.10298E-03   -0.12385E-03   704   0.472E-01    0.325E-01
DAV:  10    -0.407273002129E+03    0.23733E-04   -0.10795E-03   704   0.545E-01    0.244E-01
DAV:  11    -0.407273027268E+03   -0.25139E-04   -0.10126E-03   704   0.432E-01    0.184E-01
DAV:  12    -0.407273076669E+03   -0.49402E-04   -0.90808E-04   704   0.506E-01    0.139E-01
DAV:  13    -0.407273138532E+03   -0.61862E-04   -0.84554E-04   704   0.402E-01    0.107E-01
DAV:  14    -0.407273204004E+03   -0.65472E-04   -0.76112E-04   704   0.466E-01
   1 F= -.40727320E+03 E0= -.40727320E+03  d E =-.545728E-45
```

```
* Integrated atomic properties
# Integrable properties 1 to 4
# Id   cp   ncp   Name  Z   mult     Volume            Pop             Lap          electrons
  1    1    1      O    8   --   8.87130817E+01  9.31336169E+00 -2.92131268E+00  7.26978210E+00
  2    2    2      O    8   --   8.40771910E+01  9.20402868E+00  2.28177687E+00  7.25801449E+00
  3    3    3      O    8   --   8.84995010E+01  9.27848559E+00 -3.07734586E+00  7.28017543E+00
  4    4    4      O    8   --   9.88282356E+01  9.33046942E+00  7.26709387E-01  7.30295513E+00
  5    5    5      O    8   --   9.49412702E+01  9.22075116E+00 -2.18405631E+00  7.26999001E+00
  6    6    6      O    8   --   8.66250202E+01  9.23681261E+00 -2.69738390E+00  7.28873074E+00
  7    7    7      O    8   --   8.87533574E+01  9.31799024E+00 -2.70340922E+00  7.26997682E+00
  8    8    8      O    8   --   8.39819673E+01  9.19578952E+00  6.07905857E+00  7.25732957E+00
  9    9    9      O    8   --   9.90341495E+01  9.31011330E+00  7.81647742E+00  7.30480727E+00
  10   10   10     O    8   --   8.84317086E+01  9.28088953E+00  3.97358915E-01  7.27786763E+00
  11   11   11     O    8   --   8.63442390E+01  9.28431853E+00  4.44201763E+00  7.28569873E+00
  12   12   12     O    8   --   9.49756847E+01  9.22979662E+00  3.51514287E-01  7.27172858E+00
  13   13   13     O    8   --   8.97713663E+01  9.27934993E+00 -3.22759445E+00  7.28255749E+00
  14   14   14     O    8   --   8.82878048E+01  9.21638277E+00  7.71172813E+00  7.28248003E+00
  15   15   15     O    8   --   9.45987542E+01  9.30275419E+00  2.14031813E+00  7.31590440E+00
  16   16   16     O    8   --   8.29859261E+01  9.30756151E+00 -1.40101753E+00  7.26999754E+00
  17   17   17     O    8   --   8.28234156E+01  9.18880883E+00  2.42538524E+00  7.25386600E+00
  18   18   18     O    8   --   9.26571434E+01  9.27233359E+00 -2.56869049E+00  7.31349492E+00
  19   19   19     O    8   --   8.97706753E+01  9.31506975E+00 -6.09245902E+00  7.28250354E+00
  20   20   20     O    8   --   8.81250583E+01  9.21489512E+00  1.90187096E+00  7.28246244E+00
  21   21   21     O    8   --   8.31968172E+01  9.53250530E+00  7.04953325E-01  7.27161799E+00
  22   22   22     O    8   --   9.43585173E+01  9.34225870E+00 -8.73022073E-01  7.31356520E+00
  23   23   23     O    8   --   9.23923060E+01  9.28858029E+00  8.60866083E-01  7.31064713E+00
  24   24   24     O    8   --   8.29781716E+01  9.20182476E+00  2.26647731E+00  7.25567775E+00
  25   25   25     O    8   --   9.44273696E+01  9.31735074E+00 -1.62987367E+00  7.29367813E+00
  26   26   26     O    8   --   9.34916476E+01  9.23398896E+00  8.91078219E+00  7.30522477E+00
  27   27   27     O    8   --   8.56261797E+01  9.38009179E+00  3.44734232E-01  7.26548304E+00
  28   28   28     O    8   --   9.03568600E+01  9.26387984E+00  3.61713184E-01  7.30063771E+00
  29   29   29     O    8   --   9.55057521E+01  9.22409766E+00 -1.75809885E+00  7.29663565E+00
  30   30   30     O    8   --   9.59503282E+01  9.32386345E+00  6.19040206E-02  7.28087282E+00
  31   31   31     O    8   --   9.42883376E+01  9.39769391E+00 -6.88545287E+00  7.29370917E+00
  32   32   32     O    8   --   9.34760855E+01  9.23581806E+00  3.58777416E+00  7.30517111E+00
  33   33   33     O    8   --   9.06015080E+01  9.23202214E+00  8.50701905E-01  7.30282994E+00
  34   34   34     O    8   --   8.52369939E+01  9.23835407E+00  1.84595404E-02  7.26363362E+00
  35   35   35     O    8   --   9.56722274E+01  9.42146885E+00 -1.29928110E+01  7.27833674E+00
  36   36   36     O    8   --   9.57288095E+01  9.22695345E+00 -1.32564831E-01  7.29892761E+00
  37   37   37     K    19  --   1.28871933E+02  2.02396238E+01  4.46038664E+00  8.15628246E+00
  38   38   38     K    19  --   1.28824467E+02  1.78991753E+01  1.72209557E+00  8.15576280E+00
  39   39   39     K    19  --   1.36347545E+02  1.72440638E+01  3.87156257E-01  8.14555856E+00
  40   40   40     K    19  --   1.36142521E+02  1.74652517E+01 -8.52577758E-01  8.14501554E+00
  41   41   41     Ag   47  --   1.22736432E+02  4.52863602E+01  1.24624812E+00  1.83786563E+01
  42   42   42     Ag   47  --   1.22711547E+02  4.47223604E+01  2.09640712E-01  1.83784222E+01
  43   43   43     Sb   51  --   6.06564569E+01  4.59625599E+01 -1.87177344E+00  1.19043621E+01
  44   44   44     Sb   51  --   6.04214807E+01  4.60463267E+01 -5.50185679E-01  1.19070824E+01
  45   45   45     Sb   51  --   6.05075809E+01  4.68596335E+01  2.42905578E+00  1.19046900E+01
  46   46   46     Sb   51  --   6.04870763E+01  4.67440112E+01 -5.57270228E+00  1.19047847E+01
  47   47   47     Sb   51  --   6.05774720E+01  4.62333053E+01 -4.07343515E+00  1.19094750E+01
  48   48   48     Sb   51  --   6.02700555E+01  4.68524036E+01 -4.34235233E-01  1.18953280E+01
  49   49   49     Sb   51  --   6.06930821E+01  4.73545712E+01  2.78899987E+00  1.19102919E+01
  50   50   50     Sb   51  --   6.07147479E+01  4.60881212E+01 -1.80514466E-01  1.19118189E+01
  51   51   51     Sb   51  --   6.04078329E+01  4.69162176E+01 -5.27294556E+00  1.18990384E+01
  52   52   52     Sb   51  --   6.05499251E+01  4.62595079E+01  9.14839313E-02  1.19025270E+01
  53   53   53     Sb   51  --   6.03365013E+01  4.54067307E+01  2.07370966E+00  1.18963399E+01
  54   54   54     Sb   51  --   6.03421545E+01  4.53350140E+01  2.45726808E-01  1.18967112E+01
  55   55   55     Hg   80  --   1.54973104E+02  7.29710650E+01 -2.70108410E-01  1.93061552E+01
  56   56   56     Hg   80  --   1.42786895E+02  7.56790478E+01  8.51292837E+00  1.92863991E+01
  57   57   57     Hg   80  --   1.42819962E+02  7.22563452E+01  1.44033478E-01  1.92858793E+01
  58   58   58     Hg   80  --   1.55238322E+02  7.40857485E+01  4.90763579E+00  1.93066787E+01
  59   59   59     Tl   81  --   1.79292834E+02  7.55929760E+01 -7.50730753E+00  1.41782736E+01
  60   60   60     Tl   81  --   1.79218743E+02  8.88739725E+01 -5.73080423E+00  1.41775093E+01
------------------------------------------------------------------------------------------------
  Sum                            5.71144213E+03  1.51253511E+03  7.55573382E-12  5.80000014E+02
```

The error bar is the root of the sum of the squares of the two changes in each element's mean. It covers the settings and the choice between these two functionals, and not the choice of how to divide space.

| Element | First run (e) | Lighter settings (e) | HSE06 (e) | ± |
| --- | --- | --- | --- | --- |
| K | +0.846 | +0.846 | +0.849 | 0.004 |
| Tl | +0.787 | +0.791 | +0.822 | 0.031 |
| Ag | +0.626 | +0.622 | +0.621 | 0.003 |
| Hg | +0.666 | +0.670 | +0.704 | 0.034 |
| Sb | +3.088 | +3.087 | +3.096 | 0.010 |
| O | -1.276 | -1.276 | -1.285 | 0.009 |

Hirshfeld's rule divides space otherwise. It shares the density at each point among the atoms in proportion to their free, neutral densities, and usually gives smaller charges. Here it was applied to the smooth valence density of the first run.

```
* Integrated atomic properties
# Integrable properties 1 to 4
# Id   cp   ncp   Name  Z   mult     Volume            Pop             Lap          electrons
  1    1    1      O    8   --   5.49716430E+01  8.37574429E+00 -2.44831652E+00  6.32111732E+00
  2    2    2      O    8   --   5.43973520E+01  8.31356022E+00 -2.40087500E+00  6.32998592E+00
  3    3    3      O    8   --   5.54355010E+01  8.34202270E+00 -2.44077228E+00  6.32492426E+00
  4    4    4      O    8   --   5.95060741E+01  8.33716821E+00 -2.42361562E+00  6.34802894E+00
  5    5    5      O    8   --   5.72651800E+01  8.30022303E+00 -2.43272292E+00  6.32989036E+00
  6    6    6      O    8   --   5.47012314E+01  8.33946074E+00 -2.46975859E+00  6.32813952E+00
  7    7    7      O    8   --   5.49639140E+01  8.31760323E+00 -2.44167272E+00  6.32115454E+00
  8    8    8      O    8   --   5.43956261E+01  8.31154767E+00 -2.40272755E+00  6.33001355E+00
  9    9    9      O    8   --   5.95210675E+01  8.33167826E+00 -2.42145566E+00  6.34809149E+00
  10   10   10     O    8   --   5.54570903E+01  8.31913347E+00 -2.43829804E+00  6.32486621E+00
  11   11   11     O    8   --   5.46953408E+01  8.34624216E+00 -2.47031671E+00  6.32809228E+00
  12   12   12     O    8   --   5.72792997E+01  8.29807174E+00 -2.43214158E+00  6.32999761E+00
  13   13   13     O    8   --   5.60244973E+01  8.30178703E+00 -2.44630704E+00  6.33063006E+00
  14   14   14     O    8   --   5.48631661E+01  8.31178017E+00 -2.51749795E+00  6.31874967E+00
  15   15   15     O    8   --   5.74925519E+01  8.36748423E+00 -2.49448614E+00  6.34527920E+00
  16   16   16     O    8   --   5.31052164E+01  8.32464913E+00 -2.44093887E+00  6.32270375E+00
  17   17   17     O    8   --   5.33174542E+01  8.33035689E+00 -2.42436725E+00  6.31638473E+00
  18   18   18     O    8   --   5.69657509E+01  8.36537992E+00 -2.49556587E+00  6.34557684E+00
  19   19   19     O    8   --   5.60402905E+01  8.32767748E+00 -2.44942076E+00  6.33077489E+00
  20   20   20     O    8   --   5.48275752E+01  8.31505903E+00 -2.51793974E+00  6.31867266E+00
  21   21   21     O    8   --   5.31000254E+01  8.31793637E+00 -2.43873819E+00  6.32274217E+00
  22   22   22     O    8   --   5.75141166E+01  8.33654472E+00 -2.49044414E+00  6.34533314E+00
  23   23   23     O    8   --   5.69744815E+01  8.36800447E+00 -2.49744176E+00  6.34559942E+00
  24   24   24     O    8   --   5.32924540E+01  8.34939539E+00 -2.42621124E+00  6.31629598E+00
  25   25   25     O    8   --   5.83867586E+01  8.40397884E+00 -2.42101875E+00  6.34985042E+00
  26   26   26     O    8   --   5.74488192E+01  8.32398634E+00 -2.48720724E+00  6.34786174E+00
  27   27   27     O    8   --   5.38838029E+01  8.31876685E+00 -2.44357907E+00  6.31679182E+00
  28   28   28     O    8   --   5.61867892E+01  8.32724210E+00 -2.50078342E+00  6.33075425E+00
  29   29   29     O    8   --   5.85430556E+01  8.33411813E+00 -2.46816404E+00  6.33885568E+00
  30   30   30     O    8   --   5.91640670E+01  8.34012871E+00 -2.38355406E+00  6.34033607E+00
  31   31   31     O    8   --   5.83648815E+01  8.38186186E+00 -2.41564703E+00  6.34988478E+00
  32   32   32     O    8   --   5.74522170E+01  8.33309349E+00 -2.48743831E+00  6.34792586E+00
  33   33   33     O    8   --   5.61698578E+01  8.35951684E+00 -2.50410501E+00  6.33075036E+00
  34   34   34     O    8   --   5.38948308E+01  8.32894925E+00 -2.44550064E+00  6.31689929E+00
  35   35   35     O    8   --   5.91789463E+01  8.31510331E+00 -2.37882750E+00  6.34029459E+00
  36   36   36     O    8   --   5.85516814E+01  8.35791364E+00 -2.47008729E+00  6.33888036E+00
  37   37   37     K    19  --   1.70148258E+02  1.85539238E+01  2.04345492E+00  8.75505534E+00
  38   38   38     K    19  --   1.70220552E+02  2.10046284E+01  2.03157626E+00  8.75480281E+00
  39   39   39     K    19  --   1.79364997E+02  1.87250507E+01  1.96170215E+00  8.71335867E+00
  40   40   40     K    19  --   1.79366748E+02  1.86350574E+01  1.96117171E+00  8.71330873E+00
  41   41   41     Ag   47  --   1.39906081E+02  4.49840762E+01  8.76457976E-01  1.87232110E+01
  42   42   42     Ag   47  --   1.39999917E+02  4.49739762E+01  8.77122300E-01  1.87230519E+01
  43   43   43     Sb   51  --   1.41339268E+02  5.12461698E+01  6.04579402E+00  1.43386163E+01
  44   44   44     Sb   51  --   1.35538591E+02  4.86624873E+01  6.11507851E+00  1.43497232E+01
  45   45   45     Sb   51  --   1.39181912E+02  4.91225660E+01  6.05173203E+00  1.43405948E+01
  46   46   46     Sb   51  --   1.39184300E+02  4.83827179E+01  6.05134134E+00  1.43406327E+01
  47   47   47     Sb   51  --   1.35576459E+02  4.88879913E+01  6.10847088E+00  1.43496662E+01
  48   48   48     Sb   51  --   1.40197368E+02  4.83139711E+01  5.90314211E+00  1.43106539E+01
  49   49   49     Sb   51  --   1.37764236E+02  4.85136561E+01  5.95754950E+00  1.43268964E+01
  50   50   50     Sb   51  --   1.37766512E+02  4.88725191E+01  5.96404266E+00  1.43269460E+01
  51   51   51     Sb   51  --   1.40202341E+02  4.83698135E+01  5.89868755E+00  1.43106383E+01
  52   52   52     Sb   51  --   1.41329926E+02  4.87923226E+01  6.05190099E+00  1.43386392E+01
  53   53   53     Sb   51  --   1.41116826E+02  4.96682250E+01  6.03601062E+00  1.43315362E+01
  54   54   54     Sb   51  --   1.41106856E+02  4.99836551E+01  6.03296745E+00  1.43316482E+01
  55   55   55     Hg   80  --   1.63296449E+02  7.56454585E+01  7.23130083E-01  1.95810574E+01
  56   56   56     Hg   80  --   1.55636883E+02  7.31533857E+01  8.76354244E-01  1.96066364E+01
  57   57   57     Hg   80  --   1.55643379E+02  7.54249519E+01  8.75379676E-01  1.96063591E+01
  58   58   58     Hg   80  --   1.63305157E+02  8.31405039E+01  7.25146017E-01  1.95810607E+01
  59   59   59     Tl   81  --   2.00436117E+02  7.51046617E+01  1.54937269E+00  1.46372415E+01
  60   60   60     Tl   81  --   2.00480393E+02  7.68979368E+01  1.55035881E+00  1.46365378E+01
------------------------------------------------------------------------------------------------
  Sum                            5.71144213E+03  1.51513288E+03 -7.96841038E-10  5.80000003E+02
```

critic2 took 32.3 s, reading the grids included, with 16 threads (AMD EPYC).

| Element | Valence | Mean N | Hirshfeld charge (e) | Bader charge (e) |
| --- | --- | --- | --- | --- |
| K | 9 | 8.734 | +0.266 | +0.846 |
| Tl | 15 | 14.637 | +0.363 | +0.787 |
| Ag | 19 | 18.723 | +0.277 | +0.626 |
| Hg | 20 | 19.594 | +0.406 | +0.666 |
| Sb | 15 | 14.333 | +0.667 | +3.088 |
| O | 6 | 6.333 | -0.333 | -1.276 |

The nominal charges are oxidation states that were assumed with the composition, and not calculated, so they need not be this structure's. Against them the mean Bader charges are K +0.85 for +1 (85%), Tl +0.79 for +1 (79%), Ag +0.63 for +1 (63%), Hg +0.67 for +1 (67%), Sb +3.09 for +5 (62%) and O -1.28 for -2 (64%).

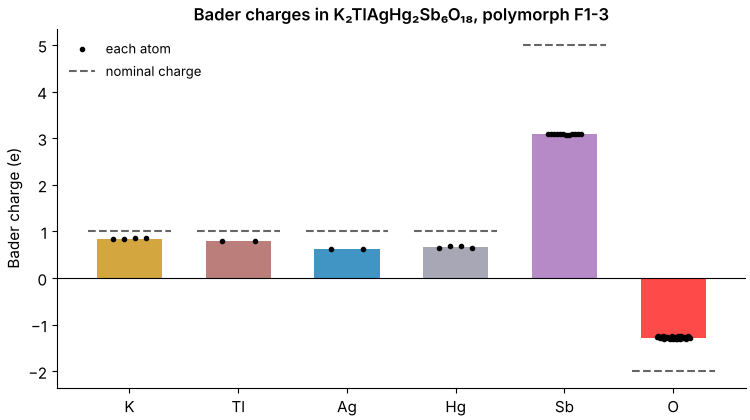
The Bader charge of each atom (dots) and each element's mean (bars), with the assumed nominal charges (dashed).

Neighbours are pairs with no third atom in the sphere that they span, and within 1.2 times either atom's nearest distance, with each distance scaled by the two covalent radii. A contact with under a fifth of the density of the densest one between the same elements is left out, as is one whose line dips twice. Along each pair's straight line the density of all electrons was interpolated, and its least value found. That lies close to the bond critical point of an unbent bond. It is low where closed shells touch, and higher where electrons are shared. Its place divides the distance into two radii.

| Pair | Distance (Å) | In the cell | Least density (e/Å³) | First radius (Å) | Second radius (Å) |
| --- | --- | --- | --- | --- | --- |
| Sb1–O18 | 1.954 | 2 | 0.885 | 1.00 | 0.96 |
| Sb1–O4 | 1.957 | 2 | 0.874 | 1.00 | 0.96 |
| Sb3–O4 | 1.962 | 2 | 0.867 | 1.00 | 0.96 |
| Sb2–O8 | 1.963 | 2 | 0.864 | 1.00 | 0.96 |
| Sb2–O6 | 1.966 | 1 | 0.861 | 1.00 | 0.96 |
| Sb2–O6 | 1.967 | 1 | 0.855 | 1.00 | 0.96 |
| Sb5–O12 | 1.968 | 2 | 0.855 | 1.00 | 0.96 |
| Sb5–O9 | 1.970 | 2 | 0.852 | 1.00 | 0.97 |
| Sb3–O1 | 1.972 | 2 | 0.848 | 1.01 | 0.97 |
| Sb2–O2 | 1.974 | 1 | 0.846 | 1.01 | 0.97 |
| Sb3–O1 | 1.974 | 2 | 0.843 | 1.01 | 0.97 |
| Sb2–O2 | 1.975 | 1 | 0.846 | 1.01 | 0.97 |
| Sb4–O16 | 1.975 | 2 | 0.846 | 1.01 | 0.97 |
| Sb1–O14 | 1.976 | 2 | 0.843 | 1.01 | 0.97 |
| Sb3–O6 | 1.976 | 1 | 0.838 | 1.01 | 0.97 |
| Sb6–O13 | 1.976 | 4 | 0.840 | 1.01 | 0.97 |
| Sb3–O6 | 1.977 | 1 | 0.841 | 1.01 | 0.97 |
| Sb6–O18 | 1.977 | 2 | 0.838 | 1.01 | 0.97 |
| Sb4–O8 | 1.978 | 2 | 0.831 | 1.01 | 0.97 |
| Sb1–O15 | 1.979 | 1 | 0.832 | 1.01 | 0.97 |
| Sb1–O15 | 1.980 | 1 | 0.837 | 1.01 | 0.97 |
| Sb2–O10 | 1.981 | 2 | 0.829 | 1.01 | 0.97 |
| Sb6–O16 | 1.981 | 2 | 0.832 | 1.02 | 0.96 |
| Sb4–O17 | 1.982 | 1 | 0.836 | 1.01 | 0.97 |
| Sb5–O10 | 1.982 | 2 | 0.830 | 1.01 | 0.97 |
| Sb4–O9 | 1.983 | 2 | 0.826 | 1.01 | 0.97 |
| Sb4–O14 | 1.983 | 2 | 0.825 | 1.01 | 0.97 |
| Sb4–O17 | 1.983 | 1 | 0.833 | 1.01 | 0.97 |
| Sb1–O2 | 1.985 | 2 | 0.820 | 1.01 | 0.97 |
| Sb4–O12 | 1.986 | 2 | 0.820 | 1.01 | 0.97 |
| Sb5–O7 | 1.992 | 2 | 0.818 | 1.02 | 0.98 |
| Sb6–O15 | 1.993 | 1 | 0.803 | 1.02 | 0.98 |
| Sb6–O15 | 1.994 | 1 | 0.803 | 1.02 | 0.98 |
| Sb2–O3 | 1.995 | 2 | 0.813 | 1.02 | 0.98 |
| Sb5–O7 | 1.998 | 2 | 0.806 | 1.02 | 0.98 |
| Sb3–O3 | 2.003 | 1 | 0.795 | 1.02 | 0.98 |
| Sb6–O17 | 2.003 | 1 | 0.795 | 1.02 | 0.98 |
| Sb3–O3 | 2.004 | 1 | 0.791 | 1.02 | 0.98 |
| Sb6–O17 | 2.004 | 1 | 0.789 | 1.02 | 0.98 |
| Sb2–O11 | 2.010 | 2 | 0.780 | 1.03 | 0.98 |
| Sb5–O11 | 2.018 | 2 | 0.769 | 1.03 | 0.99 |
| Sb3–O5 | 2.022 | 1 | 0.765 | 1.03 | 0.99 |
| Sb3–O5 | 2.023 | 1 | 0.763 | 1.03 | 0.99 |
| Sb1–O5 | 2.054 | 2 | 0.713 | 1.05 | 1.01 |
| Hg1–Hg2 | 2.594 | 1 | 0.495 | 1.30 | 1.30 |
| Hg1–Hg2 | 2.595 | 1 | 0.495 | 1.30 | 1.30 |
| Ag–Hg2 | 2.887 | 1 | 0.225 | 1.39 | 1.50 |
| Ag–Hg2 | 2.888 | 1 | 0.225 | 1.39 | 1.50 |
| Ag–Hg1 | 2.893 | 1 | 0.225 | 1.39 | 1.50 |
| Ag–Hg1 | 2.894 | 1 | 0.225 | 1.39 | 1.50 |
| Ag–O7 | 2.520 | 1 | 0.231 | 1.31 | 1.21 |
| Ag–O3 | 2.522 | 1 | 0.231 | 1.31 | 1.21 |
| Ag–O3 | 2.523 | 1 | 0.230 | 1.31 | 1.21 |
| Ag–O7 | 2.524 | 1 | 0.229 | 1.31 | 1.21 |
| Ag–O11 | 2.558 | 1 | 0.214 | 1.33 | 1.23 |
| Ag–O11 | 2.561 | 1 | 0.213 | 1.33 | 1.23 |
| Tl–Ag | 2.996 | 1 | 0.184 | 1.56 | 1.44 |
| Tl–Ag | 3.001 | 1 | 0.183 | 1.56 | 1.44 |
| K2–O4 | 2.547 | 2 | 0.176 | 1.30 | 1.25 |
| K2–O14 | 2.578 | 1 | 0.166 | 1.31 | 1.26 |
| K2–O14 | 2.579 | 1 | 0.165 | 1.32 | 1.26 |
| K1–O9 | 2.593 | 1 | 0.160 | 1.32 | 1.27 |
| K1–O13 | 2.594 | 1 | 0.159 | 1.32 | 1.27 |
| K1–O9 | 2.594 | 1 | 0.160 | 1.32 | 1.27 |
| K1–O13 | 2.595 | 1 | 0.159 | 1.32 | 1.27 |
| K2–O12 | 2.644 | 2 | 0.144 | 1.35 | 1.30 |
| K1–O17 | 2.667 | 1 | 0.136 | 1.36 | 1.31 |
| K1–O12 | 2.667 | 1 | 0.137 | 1.36 | 1.31 |
| K1–O12 | 2.668 | 1 | 0.136 | 1.36 | 1.31 |
| K1–O17 | 2.668 | 1 | 0.136 | 1.36 | 1.31 |
| K1–O16 | 2.688 | 2 | 0.130 | 1.37 | 1.32 |
| K2–O14 | 2.692 | 2 | 0.129 | 1.37 | 1.32 |
| K2–O5 | 2.721 | 2 | 0.121 | 1.39 | 1.33 |
| K1–O7 | 2.722 | 1 | 0.120 | 1.39 | 1.33 |
| K1–O7 | 2.726 | 1 | 0.119 | 1.39 | 1.34 |
| K2–O9 | 2.732 | 1 | 0.119 | 1.39 | 1.34 |
| K2–O9 | 2.733 | 1 | 0.118 | 1.39 | 1.34 |
| K1–Tl | 3.294 | 1 | 0.071 | 1.52 | 1.78 |
| K1–Tl | 3.296 | 1 | 0.070 | 1.52 | 1.78 |
| K1–K2 | 3.302 | 1 | 0.034 | 1.65 | 1.65 |
| K1–K2 | 3.303 | 1 | 0.033 | 1.65 | 1.65 |
| K1–K2 | 3.653 | 1 | 0.019 | 1.83 | 1.83 |
| K1–K2 | 3.654 | 1 | 0.019 | 1.83 | 1.83 |
| K2–K2 | 3.680 | 1 | 0.020 | 1.84 | 1.84 |
| K2–K2 | 3.685 | 1 | 0.020 | 1.84 | 1.84 |

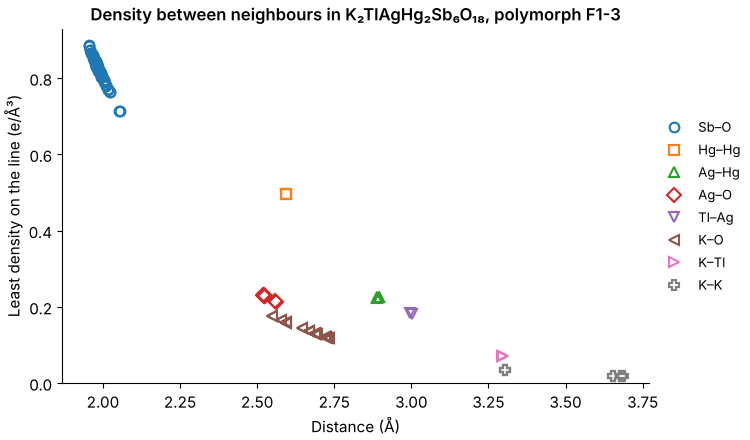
The least electron density on the straight line between each pair of neighbours, against their distance.

This is the density in e/Å³ along the densest contact of each pair of elements, against the share of the way from the first atom to the second.

| Share | Sb–O, 1.95 Å | Hg–Hg, 2.59 Å | Ag–Hg, 2.89 Å | Ag–O, 2.52 Å | Tl–Ag, 3.00 Å | K–O, 2.55 Å | K–Tl, 3.29 Å | K–K, 3.30 Å |
| --- | --- | --- | --- | --- | --- | --- | --- | --- |
| 0.15 | 38.2 | 27.4 | 14.8 | 18.3 | 18.3 | 5.38 | 3.87 | 3.87 |
| 0.20 | 25 | 11.9 | 7.22 | 11.1 | 7.42 | 3.74 | 2.26 | 2.27 |
| 0.25 | 13.8 | 5.41 | 2.96 | 5.34 | 2.94 | 2.46 | 1.06 | 1.07 |
| 0.30 | 6.5 | 2.48 | 1.25 | 2.39 | 1.27 | 1.4 | 0.459 | 0.466 |
| 0.35 | 3.05 | 1.26 | 0.588 | 1.1 | 0.634 | 0.746 | 0.199 | 0.199 |
| 0.40 | 1.6 | 0.754 | 0.331 | 0.548 | 0.361 | 0.396 | 0.0996 | 0.0877 |
| 0.45 | 1.05 | 0.549 | 0.239 | 0.316 | 0.236 | 0.231 | 0.0712 | 0.0447 |
| 0.50 | 0.891 | 0.495 | 0.229 | 0.237 | 0.188 | 0.177 | 0.0813 | 0.0335 |
| 0.55 | 0.941 | 0.552 | 0.283 | 0.246 | 0.196 | 0.199 | 0.124 | 0.0441 |
| 0.60 | 1.16 | 0.758 | 0.429 | 0.334 | 0.275 | 0.295 | 0.214 | 0.0862 |
| 0.65 | 1.57 | 1.26 | 0.76 | 0.531 | 0.494 | 0.497 | 0.401 | 0.196 |
| 0.70 | 2.21 | 2.48 | 1.53 | 0.927 | 1.06 | 0.895 | 0.821 | 0.463 |
| 0.75 | 3.18 | 5.4 | 3.47 | 1.68 | 2.54 | 1.65 | 1.92 | 1.07 |
| 0.80 | 4.52 | 11.8 | 8.29 | 3.02 | 6.39 | 3 | 5.12 | 2.26 |
| 0.85 | 6.2 | 27.4 | 19.5 | 5.15 | 13.9 | 5.18 | 14 | 3.87 |

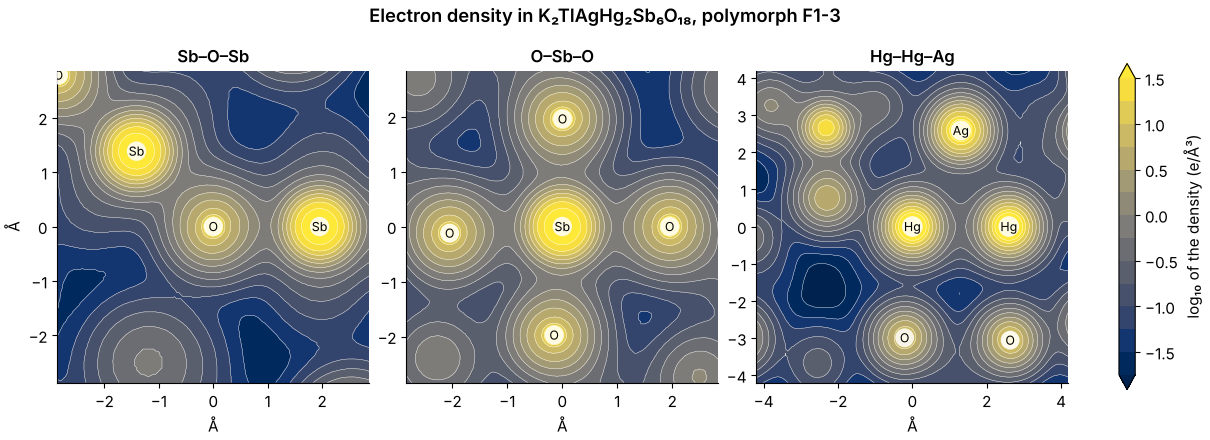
The density of all electrons in planes through Sb–O–Sb, O–Sb–O and Hg–Hg–Ag, with contours a quarter of a decade apart. Atoms within 0.35 Å of a plane are labelled.

The electron localisation function, ELF, is near 1 where electrons pair, 0.5 in a uniform gas, and near 0 between closed shells. It was found from the smooth valence orbitals on a grid of 48×64×80 points, so it is only qualitative near a nucleus, and means nothing inside the cores. These are its values along the same lines.

| Share | Sb–O | Hg–Hg | Ag–Hg | Ag–O | Tl–Ag | K–O | K–Tl | K–K |
| --- | --- | --- | --- | --- | --- | --- | --- | --- |
| 0.25 | 0.05 | 0.53 | 0.54 | 0.60 | 0.23 | 0.87 | 0.85 | 0.85 |
| 0.30 | 0.12 | 0.45 | 0.40 | 0.51 | 0.38 | 0.85 | 0.72 | 0.77 |
| 0.35 | 0.21 | 0.35 | 0.26 | 0.36 | 0.43 | 0.75 | 0.35 | 0.55 |
| 0.40 | 0.27 | 0.29 | 0.17 | 0.20 | 0.37 | 0.43 | 0.07 | 0.18 |
| 0.45 | 0.32 | 0.28 | 0.13 | 0.10 | 0.26 | 0.12 | 0.03 | 0.02 |
| 0.50 | 0.38 | 0.30 | 0.15 | 0.07 | 0.15 | 0.05 | 0.08 | 0.01 |
| 0.55 | 0.51 | 0.29 | 0.23 | 0.13 | 0.12 | 0.11 | 0.28 | 0.02 |
| 0.60 | 0.68 | 0.30 | 0.30 | 0.36 | 0.16 | 0.40 | 0.41 | 0.17 |
| 0.65 | 0.78 | 0.35 | 0.36 | 0.67 | 0.25 | 0.72 | 0.45 | 0.54 |
| 0.70 | 0.81 | 0.44 | 0.43 | 0.83 | 0.38 | 0.84 | 0.44 | 0.77 |
| 0.75 | 0.78 | 0.53 | 0.52 | 0.87 | 0.52 | 0.88 | 0.32 | 0.85 |

| Pair | Mean ELF where the density is least |
| --- | --- |
| Sb–O | 0.39 |
| Hg–Hg | 0.30 |
| Ag–Hg | 0.13 |
| Ag–O | 0.07 |
| Tl–Ag | 0.12 |
| K–O | 0.04 |
| K–Tl | 0.03 |
| K–K | 0.01 |

Its maxima above 0.6 that lie over 0.45 Å from every nucleus mark bonding pairs, lone pairs, or the closed outer shell of an anion or a cation. One this close to a heavy atom can lie inside its core. In a void with almost no density the function is unreliable. Those over 0.5 Å beyond the nearest atom's covalent radius aren't listed. This is the highest beside each site.

| Nearest site | ELF | Fractional position | Distance (Å) | Next nearest | Its distance (Å) |
| --- | --- | --- | --- | --- | --- |
| O5 | 0.89 | 0.167 0.422 0.175 | 0.59 | K2 | 2.18 |
| O7 | 0.88 | 0.688 0.422 0.638 | 0.58 | K1 | 2.15 |
| O17 | 0.88 | 0.542 0.734 0.475 | 0.63 | K1 | 2.04 |
| O13 | 0.88 | 0.333 0.062 0.362 | 0.61 | K1 | 1.99 |
| O18 | 0.88 | 0.646 0.188 0.200 | 0.61 | Sb1 | 2.16 |
| O16 | 0.88 | 0.021 0.734 0.462 | 0.58 | K1 | 2.12 |
| O4 | 0.88 | 0.688 0.422 0.175 | 0.62 | K2 | 2.04 |
| O9 | 0.88 | 0.021 0.234 0.512 | 0.61 | K1 | 2.03 |
| O2 | 0.88 | 0.458 0.984 0.000 | 0.60 | Sb2 | 2.19 |
| O14 | 0.88 | 0.292 0.594 0.338 | 0.60 | K2 | 2.10 |
| K2 | 0.88 | 0.062 0.484 0.275 | 0.68 | O5 | 2.15 |
| O3 | 0.88 | 0.312 0.625 0.825 | 0.61 | Sb3 | 2.17 |
| O11 | 0.88 | 0.875 0.078 0.812 | 0.58 | Ag | 1.99 |
| O12 | 0.88 | 0.500 0.234 0.512 | 0.57 | K1 | 2.14 |
| O15 | 0.88 | 0.625 0.953 0.162 | 0.60 | Sb1 | 2.19 |
| K1 | 0.88 | 0.708 0.656 0.450 | 0.66 | O17 | 2.11 |
| O6 | 0.88 | 0.917 0.625 0.825 | 0.63 | Sb2 | 2.19 |
| O8 | 0.88 | 0.104 0.625 0.675 | 0.60 | Sb2 | 2.08 |
| O1 | 0.88 | 0.500 0.500 0.050 | 0.63 | Sb3 | 2.17 |
| O10 | 0.88 | 0.375 0.062 0.788 | 0.61 | Sb2 | 2.10 |
| Ag | 0.63 | 0.521 0.469 0.838 | 0.52 | O3 | 2.01 |
| Hg1 | 0.60 | 0.854 0.891 0.125 | 0.53 | O15 | 1.87 |
| Hg2 | 0.60 | 0.146 0.156 0.962 | 0.52 | O2 | 1.98 |

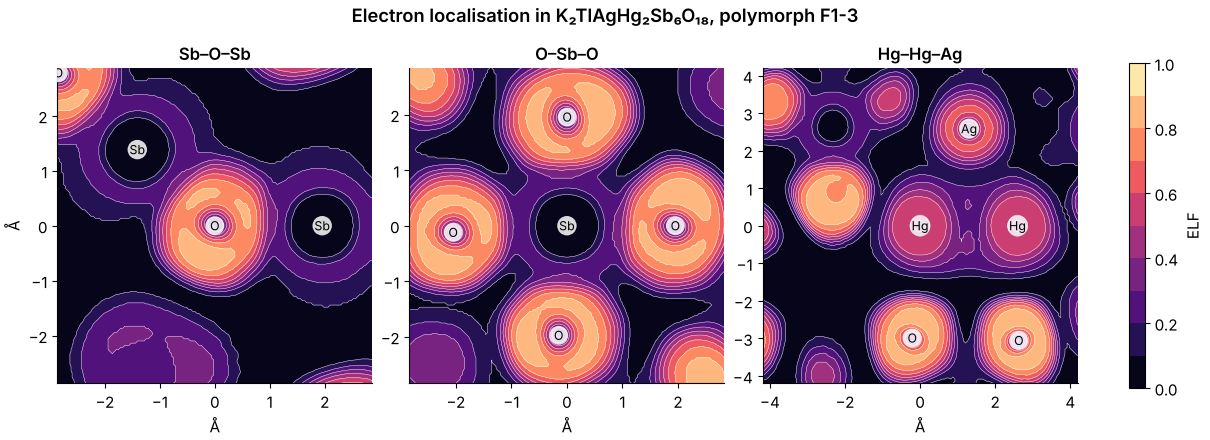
The electron localisation function of the valence electrons in planes through Sb–O–Sb, O–Sb–O and Hg–Hg–Ag. Atoms within 0.35 Å of a plane are labelled, and values inside their cores mean nothing. Any specks or ragged edges where the density is low are numerical noise.

VASP averages an electron's electrostatic energy in the smooth density over a small sphere round each nucleus. Between atoms of one element, a lower energy tends to bind the core electrons more tightly. It isn't a core level, which also feels exchange and correlation, and the true shape of the atom's own shells inside its sphere. So calculated core levels can split by more or less. These are VASP's values in eV, with the atoms in order of atomic number.

```
 average (electrostatic) potential at core
       1-119.0349       2-119.1078       3-119.1111       4-118.8122       5-119.1318
       6-118.9439       7-119.0344       8-119.1075       9-118.8124      10-119.1109
      11-118.9443      12-119.1293      13-118.9408      14-118.9899      15-118.8054
      16-119.0761      17-119.3029      18-118.7547      19-118.9394      20-118.9919
      21-119.0759      22-118.8052      23-118.7548      24-119.3067      25-118.6296
      26-118.8009      27-119.0611      28-118.7683      29-118.7016      30-118.6216
      31-118.6331      32-118.8005      33-118.7667      34-119.0595      35-118.6215
      36-118.7004      37 -80.2167      38 -80.2231      39 -80.4646      40 -80.4651
      41 -93.1492      42 -93.1451      43 -88.0820      44 -88.1950      45 -88.1604
      46 -88.1605      47 -88.1945      48 -88.0205      49 -88.1554      50 -88.1542
      51 -88.0222      52 -88.0804      53 -87.9348      54 -87.9352      55 -95.3149
      56 -95.3183      57 -95.3198      58 -95.3172      59 -53.2903      60 -53.2967
```

| Site | Energy at the core (eV) | Below the element's mean (eV) | Madelung potential of the Bader charges (V) | Of the nominal charges (V) |
| --- | --- | --- | --- | --- |
| K1 | -80.220 | -0.12 | -9.13 | -12.96 |
| K2 | -80.465 | +0.12 | -9.25 | -13.24 |
| Tl | -53.294 | 0.00 | -8.67 | -12.49 |
| Ag | -93.147 | 0.00 | -7.35 | -11.60 |
| Hg1 | -95.316 | 0.00 | -7.61 | -11.68 |
| Hg2 | -95.319 | 0.00 | -7.40 | -10.87 |
| Sb1 | -88.081 | -0.01 | -32.29 | -51.41 |
| Sb2 | -88.195 | +0.10 | -32.07 | -51.00 |
| Sb3 | -88.160 | +0.07 | -32.18 | -51.20 |
| Sb4 | -88.021 | -0.07 | -32.50 | -51.65 |
| Sb5 | -88.155 | +0.06 | -31.85 | -50.73 |
| Sb6 | -87.935 | -0.16 | -32.51 | -51.67 |
| O1 | -119.035 | +0.11 | +15.86 | +25.88 |
| O2 | -119.108 | +0.19 | +15.84 | +26.08 |
| O3 | -119.111 | +0.19 | +15.64 | +25.34 |
| O4 | -118.812 | -0.11 | +16.34 | +25.76 |
| O5 | -119.131 | +0.21 | +15.01 | +24.10 |
| O6 | -118.944 | +0.02 | +16.04 | +25.90 |
| O7 | -118.940 | +0.02 | +16.09 | +25.83 |
| O8 | -118.991 | +0.07 | +15.84 | +25.26 |
| O9 | -118.805 | -0.12 | +16.59 | +25.70 |
| O10 | -119.076 | +0.15 | +15.98 | +26.26 |
| O11 | -119.305 | +0.38 | +15.51 | +25.72 |
| O12 | -118.755 | -0.17 | +16.54 | +25.64 |
| O13 | -118.631 | -0.29 | +15.82 | +25.05 |
| O14 | -118.801 | -0.12 | +16.49 | +25.36 |
| O15 | -119.060 | +0.14 | +15.38 | +25.20 |
| O16 | -118.767 | -0.15 | +16.06 | +25.15 |
| O17 | -118.701 | -0.22 | +15.68 | +24.62 |
| O18 | -118.622 | -0.30 | +15.72 | +25.61 |

The Madelung potentials are Ewald sums over point charges at the other nuclei. A higher one binds electrons more tightly, but it leaves out the atom's own charge and the shapes of its neighbours, so it need not follow small shifts. Their energy, E = ½ Σ qV, is -16.66 eV per atom with the Bader charges and -42.13 with the nominal ones.

## Thermal expansion and heat capacity of polymorph F1-3

The phonons here are calculated in the learned interatomic potential that was used for the structure search.

A harmonic crystal doesn't expand. A real one does because its frequencies change with strain, so that straining it can lower the phonons' free energy at the cost of some elastic energy. Two routes are taken. The first expands to first order about the static structure, which gives every direction. The second finds the least of the free energy over several volumes, which also gives the bulk modulus against temperature, but it keeps the static shape of the cell at each volume. Neither includes the change of frequency that the phonons' own amplitudes bring.

### Polymorph F1-3

The structure (Cc, 60 atoms) was taken from DFT and relaxed again in the learned potential, since phonons need a structure at rest in the forces that are used. Its volume went from 14.106 to 13.866 Å³ per atom, a change of −1.7%, and the furthest that an atom moved within the cell was 0.075 Å. The conventional cell is then a = 23.104, b = 10.381 and c = 7.299 Å, with α = 90.0°, β = 108.1° and γ = 90.0°.

The force constants come from moving each of the 60 atoms of the primitive cell by ±0.02 Å along three axes, in a supercell of 3120 atoms whose shortest repeat is 37.9 Å. On a mesh of 8×6×6 wave vectors, which avoids Γ, the frequencies reach 25.97 THz and average 10.37 THz. The lowest is 0.28 THz, so none is imaginary.

The mesh's modes are spread as follows, per atom of the crystal. Each mode is divided among the elements by their shares of its kinetic energy.

| Frequency (THz) | All | O | K | Ag | Sb | Hg | Tl |
| --- | --- | --- | --- | --- | --- | --- | --- |
| 0.00 to 0.87 | 0.0407 | 0.0007 | 0.0064 | 0.0051 | 0.0016 | 0.0220 | 0.0049 |
| 0.87 to 1.73 | 0.2090 | 0.0040 | 0.0180 | 0.0217 | 0.0083 | 0.0936 | 0.0634 |
| 1.73 to 2.60 | 0.1436 | 0.0138 | 0.0147 | 0.0364 | 0.0257 | 0.0314 | 0.0218 |
| 2.60 to 3.46 | 0.1411 | 0.0271 | 0.0212 | 0.0317 | 0.0411 | 0.0142 | 0.0059 |
| 3.46 to 4.33 | 0.1222 | 0.0384 | 0.0231 | 0.0019 | 0.0546 | 0.0023 | 0.0020 |
| 4.33 to 5.20 | 0.1632 | 0.0499 | 0.0278 | 0.0014 | 0.0719 | 0.0116 | 0.0006 |
| 5.20 to 6.06 | 0.2013 | 0.0716 | 0.0358 | 0.0008 | 0.0734 | 0.0191 | 0.0005 |
| 6.06 to 6.93 | 0.1676 | 0.0761 | 0.0225 | 0.0005 | 0.0652 | 0.0030 | 0.0004 |
| 6.93 to 7.79 | 0.1383 | 0.0740 | 0.0176 | 0.0002 | 0.0454 | 0.0010 | 0.0001 |
| 7.79 to 8.66 | 0.1653 | 0.1219 | 0.0071 | 0.0001 | 0.0353 | 0.0007 | 0.0001 |
| 8.66 to 9.52 | 0.1556 | 0.1095 | 0.0030 | 0.0001 | 0.0425 | 0.0004 | 0.0001 |
| 9.52 to 10.39 | 0.1035 | 0.0692 | 0.0007 | 0.0000 | 0.0333 | 0.0002 | 0.0001 |
| 10.39 to 11.26 | 0.0559 | 0.0451 | 0.0003 | 0.0000 | 0.0103 | 0.0001 | 0.0000 |
| 11.26 to 12.12 | 0.0698 | 0.0617 | 0.0002 | 0.0000 | 0.0079 | 0.0000 | 0.0000 |
| 12.12 to 12.99 | 0.1748 | 0.1530 | 0.0005 | 0.0000 | 0.0211 | 0.0001 | 0.0000 |
| 12.99 to 13.85 | 0.1454 | 0.1243 | 0.0005 | 0.0000 | 0.0204 | 0.0001 | 0.0000 |
| 13.85 to 14.72 | 0.0520 | 0.0420 | 0.0001 | 0.0000 | 0.0099 | 0.0000 | 0.0000 |
| 14.72 to 15.59 | 0.1194 | 0.1097 | 0.0004 | 0.0000 | 0.0092 | 0.0001 | 0.0000 |
| 15.59 to 16.45 | 0.0314 | 0.0290 | 0.0001 | 0.0000 | 0.0022 | 0.0001 | 0.0000 |
| 17.32 to 18.18 | 0.0392 | 0.0387 | 0.0000 | 0.0000 | 0.0005 | 0.0000 | 0.0000 |
| 18.18 to 19.05 | 0.0611 | 0.0598 | 0.0000 | 0.0000 | 0.0013 | 0.0000 | 0.0000 |
| 19.05 to 19.91 | 0.0537 | 0.0523 | 0.0000 | 0.0000 | 0.0014 | 0.0000 | 0.0000 |
| 19.91 to 20.78 | 0.0600 | 0.0580 | 0.0000 | 0.0000 | 0.0020 | 0.0000 | 0.0000 |
| 20.78 to 21.65 | 0.0627 | 0.0603 | 0.0000 | 0.0000 | 0.0024 | 0.0000 | 0.0000 |
| 21.65 to 22.51 | 0.0799 | 0.0765 | 0.0000 | 0.0000 | 0.0033 | 0.0000 | 0.0000 |
| 22.51 to 23.38 | 0.0498 | 0.0472 | 0.0000 | 0.0000 | 0.0025 | 0.0000 | 0.0000 |
| 23.38 to 24.24 | 0.0382 | 0.0357 | 0.0000 | 0.0000 | 0.0024 | 0.0000 | 0.0000 |
| 24.24 to 25.11 | 0.0557 | 0.0537 | 0.0000 | 0.0000 | 0.0020 | 0.0000 | 0.0000 |
| 25.11 to 25.98 | 0.0998 | 0.0967 | 0.0000 | 0.0000 | 0.0031 | 0.0000 | 0.0000 |

#### Heat capacity and entropy

With x = hν/kT, a mode adds k·x²eˣ/(eˣ − 1)² to the heat capacity, k[x/(eˣ − 1) − ln(1 − e⁻ˣ)] to the entropy, and hν/2 + kT ln(1 − e⁻ˣ) to the free energy. These are averaged over the mesh, and given per atom. The mean square frequency is 157.25 THz², which corresponds to a Debye temperature of (h/k)·√(5⟨ν²⟩/3) = 777 K.

| T (K) | Free energy (meV) | Energy (meV) | Entropy (k) | Cv (k) | Cv (J/(g K)) |
| --- | --- | --- | --- | --- | --- |
| 0 | 64.34 | 64.34 | 0.0000 | 0.0000 | 0.0000 |
| 30 | 64.21 | 64.63 | 0.1607 | 0.2851 | 0.0393 |
| 40 | 64.03 | 64.92 | 0.2594 | 0.4066 | 0.0560 |
| 50 | 63.76 | 65.33 | 0.3632 | 0.5283 | 0.0728 |
| 75 | 62.69 | 66.79 | 0.6345 | 0.8275 | 0.1140 |
| 100 | 61.03 | 68.87 | 0.9108 | 1.1014 | 0.1518 |
| 125 | 58.77 | 71.51 | 1.1830 | 1.3417 | 0.1849 |
| 150 | 55.93 | 74.63 | 1.4465 | 1.5498 | 0.2136 |
| 200 | 48.62 | 82.07 | 1.9405 | 1.8842 | 0.2596 |
| 250 | 39.28 | 90.74 | 2.3889 | 2.1318 | 0.2938 |
| 300 | 28.10 | 100.34 | 2.7946 | 2.3148 | 0.3190 |
| 350 | 15.25 | 110.62 | 3.1622 | 2.4508 | 0.3377 |
| 400 | 0.90 | 121.41 | 3.4964 | 2.5529 | 0.3518 |
| 450 | −14.84 | 132.59 | 3.8018 | 2.6306 | 0.3625 |
| 500 | −31.83 | 144.06 | 4.0822 | 2.6906 | 0.3708 |
| 600 | −69.21 | 167.64 | 4.5808 | 2.7752 | 0.3824 |
| 700 | −110.59 | 191.80 | 5.0130 | 2.8300 | 0.3900 |
| 800 | −155.46 | 216.36 | 5.3935 | 2.8674 | 0.3951 |
| 900 | −203.43 | 241.19 | 5.7328 | 2.8938 | 0.3988 |
| 1000 | −254.17 | 266.21 | 6.0388 | 2.9132 | 0.4014 |

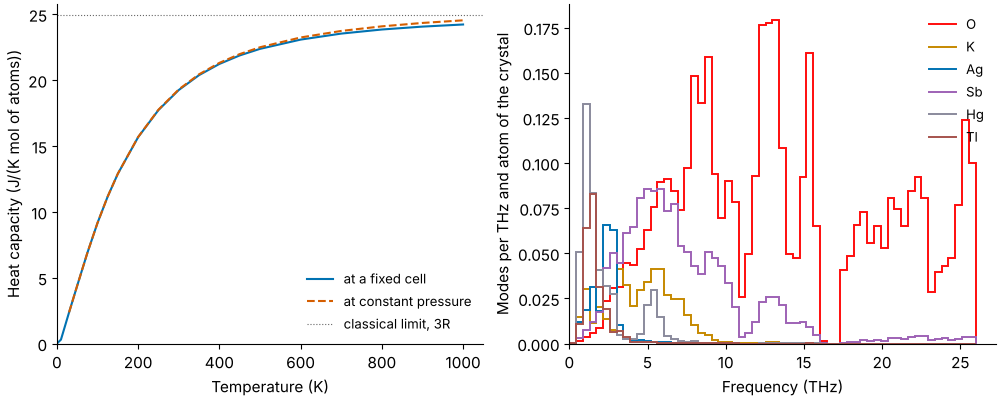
The lattice's heat capacity in F1-3 (left), and the density of the phonons from which it comes, divided among the elements by their shares of each mode's kinetic energy (right).

#### Stiffness

The cell was strained by ±0.6% in each of the six Voigt directions, with shears as engineering strains, and its atoms were relaxed each time. x, y and z are the Cartesian axes in which the conventional cell's unit vectors are a = (−0.311, 0.000, −0.951), b = (0.000, 1.000, 0.000), c = (1.000, 0.000, 0.000). Stresses are in GPa, and positive in tension.

| Strain | xx | yy | zz | yz | xz | xy | Energy (meV/atom) | Largest shift (Å) |
| --- | --- | --- | --- | --- | --- | --- | --- | --- |
| +xx | 1.469 | 0.575 | 0.418 | 0.000 | −0.035 | 0.000 | 0.384 | 0.016 |
| −xx | −1.523 | −0.593 | −0.433 | 0.000 | 0.036 | 0.000 | 0.393 | 0.017 |
| +yy | 0.570 | 1.368 | 0.544 | 0.000 | −0.002 | 0.000 | 0.357 | 0.041 |
| −yy | −0.595 | −1.382 | −0.559 | 0.000 | 0.005 | 0.000 | 0.359 | 0.047 |
| +zz | 0.417 | 0.546 | 1.484 | 0.000 | −0.049 | 0.000 | 0.388 | 0.045 |
| −zz | −0.430 | −0.552 | −1.519 | 0.000 | 0.053 | 0.000 | 0.395 | 0.058 |
| +yz | −0.003 | 0.003 | 0.003 | 0.512 | 0.001 | 0.020 | 0.134 | 0.018 |
| −yz | −0.003 | 0.003 | 0.003 | −0.512 | 0.000 | −0.020 | 0.134 | 0.018 |
| +xz | −0.034 | −0.008 | −0.053 | 0.000 | 0.374 | 0.000 | 0.099 | 0.094 |
| −xz | 0.036 | 0.000 | 0.048 | 0.000 | −0.388 | 0.000 | 0.101 | 0.046 |
| +xy | −0.001 | −0.004 | −0.003 | 0.019 | 0.001 | 0.490 | 0.127 | 0.007 |
| −xy | −0.001 | −0.004 | −0.003 | −0.019 | 0.000 | −0.490 | 0.127 | 0.007 |

Each column of the stiffness is the difference between two such stresses over 0.012. So C₁₁ = (1.469 − (−1.523))/0.012 = 249.3 GPa. Making the matrix symmetric and giving it the relaxed structure's symmetry changes no entry by more than 0.3 GPa.

| C (GPa) | xx | yy | zz | yz | xz | xy |
| --- | --- | --- | --- | --- | --- | --- |
| xx | 249.3 | 97.2 | 70.7 | 0.0 | −5.9 | 0.0 |
| yy | 97.2 | 229.2 | 91.7 | 0.0 | −0.6 | 0.0 |
| zz | 70.7 | 91.7 | 250.3 | 0.0 | −8.5 | 0.0 |
| yz | 0.0 | 0.0 | 0.0 | 85.3 | 0.0 | 3.2 |
| xz | −5.9 | −0.6 | −8.5 | 0.0 | 63.5 | 0.0 |
| xy | 0.0 | 0.0 | 0.0 | 3.2 | 0.0 | 81.6 |

Its least eigenvalue is 62.8 GPa, so it resists every strain. Its inverse is the compliance S, and one over the sum of S's upper left nine entries is the static bulk modulus under even pressure, 138.3 GPa.

#### Grüneisen parameters

The force constants were calculated again in each of the twelve strained cells. A mode with eigenvector e and angular frequency ω then has γᵢ = −⟨e|∂D/∂εᵢ|e⟩/(2ω²) = −∂ln ω/∂εᵢ, where D is the dynamical matrix, and its volume parameter is the mean of γ along x, y and z. The optical modes at Γ are these. Each tensor is given the relaxed structure's symmetry, since a supercell can have less. Modes within 0.005 THz share their mean. No separate long-range electric term is added to the phonons, so the splitting of longitudinal from transverse optical modes is missing at Γ and rough near it.

| Mode | THz | Mostly | γ xx | γ yy | γ zz | γ volume |
| --- | --- | --- | --- | --- | --- | --- |
| 4 | 0.68 | K 92% | −8.19 | 1.80 | 7.79 | 0.47 |
| 5 | 0.79 | Hg 54% | −2.29 | −6.88 | −6.38 | −5.18 |
| 6 | 0.86 | Hg 77% | 1.40 | −1.71 | −2.43 | −0.92 |
| 7 | 1.01 | Tl 47% | −1.71 | 3.93 | −3.09 | −0.29 |
| 8 | 1.07 | Tl 49% | −2.75 | −1.14 | 0.75 | −1.05 |
| 9 | 1.08 | Hg 39% | −4.51 | 1.78 | −6.29 | −3.01 |
| 10 | 1.20 | Hg 87% | −2.47 | −5.27 | −7.03 | −4.92 |
| 11 | 1.23 | Hg 66% | 2.00 | 0.18 | −1.34 | 0.28 |
| 12 | 1.27 | Hg 78% | 0.15 | 1.16 | 1.93 | 1.08 |
| 13 | 1.54 | Hg 57% | 1.19 | 1.46 | 1.52 | 1.39 |
| 14 | 1.54 | Hg 48% | 1.19 | 1.46 | 1.52 | 1.39 |
| 15 | 1.57 | Hg 46% | 3.43 | 4.59 | 2.52 | 3.51 |
| 16 | 1.59 | Tl 68% | 1.37 | 3.14 | 4.11 | 2.87 |
| 17 | 1.70 | Tl 53% | 2.52 | 2.76 | 2.23 | 2.50 |
| 18 | 1.78 | Tl 78% | 1.89 | 3.54 | −1.09 | 1.45 |
| 19 | 2.05 | Hg 53% | 1.14 | −0.18 | 0.39 | 0.45 |
| 20 | 2.07 | Sb 41% | −2.34 | −0.57 | −0.55 | −1.15 |
| 21 | 2.20 | Hg 68% | 0.08 | −1.05 | −0.97 | −0.65 |
| 22 | 2.25 | Ag 43% | 2.07 | 2.71 | 2.03 | 2.27 |
| 23 | 2.38 | Tl 31% | 0.76 | 0.97 | 1.51 | 1.08 |
| 24 | 2.40 | Ag 41% | 1.61 | 3.21 | 1.07 | 1.96 |
| 25 | 2.65 | Ag 52% | 1.35 | 0.60 | 2.89 | 1.61 |
| 26 | 2.74 | Ag 48% | 0.58 | 0.49 | 2.30 | 1.12 |
| 27 | 2.80 | Ag 67% | 0.59 | 1.68 | 0.39 | 0.88 |
| 28 | 2.91 | Ag 61% | 0.84 | 2.12 | 1.12 | 1.36 |
| 29 | 3.09 | Sb 51% | 0.49 | 0.29 | 0.43 | 0.40 |
| 30 | 3.23 | O 44% | −0.05 | −1.11 | −1.28 | −0.81 |
| 31 | 3.27 | K 69% | −0.32 | 1.99 | 2.69 | 1.45 |
| 32 | 3.43 | Sb 46% | −0.14 | 1.01 | −1.72 | −0.28 |
| 33 | 3.62 | K 73% | 0.27 | 1.61 | 2.10 | 1.33 |
| 34 | 3.76 | Sb 45% | 0.40 | −0.85 | −0.62 | −0.36 |
| 35 | 3.78 | Sb 55% | 0.36 | 0.81 | 0.12 | 0.43 |
| 36 | 3.90 | O 51% | 0.04 | 0.36 | −1.06 | −0.22 |
| 37 | 3.91 | Sb 42% | 0.26 | 0.36 | −0.36 | 0.09 |
| 38 | 4.13 | Sb 39% | −0.17 | −0.60 | 0.40 | −0.12 |
| 39 | 4.15 | Sb 51% | 0.25 | 0.40 | 0.05 | 0.23 |
| 40 | 4.31 | Sb 66% | 0.61 | 1.22 | 0.85 | 0.89 |
| 41 | 4.32 | Sb 60% | 0.03 | 0.59 | 0.25 | 0.29 |
| 42 | 4.41 | Sb 59% | 0.35 | 0.85 | −0.21 | 0.33 |
| 43 | 4.59 | Sb 51% | −0.18 | 0.12 | 0.09 | 0.01 |
| 44 | 4.60 | Sb 65% | 0.80 | 0.56 | 0.31 | 0.56 |
| 45 | 4.65 | Sb 58% | −0.08 | 0.45 | −0.20 | 0.06 |
| 46 | 4.75 | Sb 45% | 0.05 | 1.02 | −0.27 | 0.27 |
| 47 | 5.03 | Sb 40% | 0.79 | 0.18 | −1.05 | −0.03 |
| 48 | 5.04 | Sb 42% | 0.47 | 0.85 | 0.24 | 0.52 |
| 49 | 5.13 | Sb 55% | 0.32 | 0.48 | 0.55 | 0.45 |
| 50 | 5.20 | Hg 34% | 0.95 | 0.58 | 0.25 | 0.59 |
| 51 | 5.41 | O 33% | 0.53 | 0.50 | −0.50 | 0.18 |
| 52 | 5.47 | Sb 40% | 0.26 | 0.50 | −0.58 | 0.06 |
| 53 | 5.49 | Hg 47% | 0.34 | 0.60 | −0.05 | 0.29 |
| 54 | 5.59 | K 45% | 0.08 | 0.31 | 0.07 | 0.15 |
| 55 | 5.59 | O 49% | 0.08 | 0.31 | 0.07 | 0.15 |
| 56 | 5.60 | K 49% | 0.87 | 1.08 | 0.58 | 0.85 |
| 57 | 5.70 | O 64% | −0.30 | 0.87 | −0.41 | 0.05 |
| 58 | 5.74 | Sb 47% | 0.60 | 0.74 | 0.75 | 0.70 |
| 59 | 5.91 | O 35% | 0.47 | 0.83 | 0.60 | 0.63 |
| 60 | 6.03 | O 61% | 0.31 | 0.50 | 0.05 | 0.29 |
| 61 | 6.05 | O 39% | 0.13 | 0.58 | 0.10 | 0.27 |
| 62 | 6.15 | O 50% | 0.27 | 0.09 | 0.24 | 0.20 |
| 63 | 6.15 | O 58% | 0.27 | 0.09 | 0.24 | 0.20 |
| 64 | 6.24 | Sb 52% | 0.41 | 0.38 | 0.46 | 0.42 |
| 65 | 6.38 | O 54% | 0.47 | 0.39 | 0.10 | 0.32 |
| 66 | 6.46 | Sb 57% | 0.59 | 0.73 | 0.35 | 0.56 |
| 67 | 6.56 | O 47% | 0.59 | 0.43 | 0.17 | 0.39 |
| 68 | 6.64 | Sb 46% | 0.96 | 0.66 | 0.17 | 0.60 |
| 69 | 6.72 | Sb 45% | 0.81 | 0.53 | 0.43 | 0.59 |
| 70 | 6.79 | O 56% | 0.35 | 0.64 | 0.32 | 0.44 |
| 71 | 6.87 | Sb 49% | 0.58 | 1.03 | 0.49 | 0.70 |
| 72 | 6.91 | O 39% | 1.50 | 0.79 | 0.34 | 0.88 |
| 73 | 6.95 | O 80% | 0.81 | 0.69 | 0.06 | 0.52 |
| 74 | 7.11 | O 68% | 0.47 | 0.84 | 0.64 | 0.65 |
| 75 | 7.15 | O 41% | 1.21 | 0.69 | 0.53 | 0.81 |
| 76 | 7.43 | O 73% | 0.86 | 0.60 | 0.38 | 0.61 |
| 77 | 7.45 | O 39% | 0.93 | 0.92 | 1.05 | 0.96 |
| 78 | 7.54 | O 59% | 1.09 | 0.54 | 0.47 | 0.70 |
| 79 | 7.59 | O 57% | 0.95 | 0.44 | 0.53 | 0.64 |
| 80 | 7.69 | Sb 59% | 0.86 | 0.84 | 0.81 | 0.84 |
| 81 | 7.86 | O 77% | 1.17 | 0.89 | −0.13 | 0.64 |
| 82 | 7.95 | O 78% | 0.81 | 0.58 | 0.50 | 0.63 |
| 83 | 7.99 | O 84% | 0.25 | 1.00 | 1.06 | 0.77 |
| 84 | 8.04 | O 86% | 0.69 | 0.70 | 0.64 | 0.68 |
| 85 | 8.09 | O 58% | 0.86 | 0.68 | 0.48 | 0.67 |
| 86 | 8.26 | O 72% | 0.70 | 0.47 | 0.71 | 0.63 |
| 87 | 8.33 | O 90% | 0.45 | 1.01 | 0.56 | 0.67 |
| 88 | 8.43 | O 75% | 0.92 | 0.13 | 0.01 | 0.36 |
| 89 | 8.50 | O 62% | 0.97 | 0.63 | 1.02 | 0.87 |
| 90 | 8.65 | O 61% | 0.89 | 0.68 | 0.83 | 0.80 |
| 91 | 8.73 | O 67% | 1.03 | 0.53 | 1.09 | 0.88 |
| 92 | 8.86 | O 77% | 0.69 | 0.61 | 0.39 | 0.56 |
| 93 | 8.87 | O 89% | 1.46 | 0.30 | 0.42 | 0.73 |
| 94 | 8.89 | O 88% | 1.00 | 0.26 | 0.56 | 0.61 |
| 95 | 8.96 | O 67% | 0.73 | 0.78 | 0.50 | 0.67 |
| 96 | 8.97 | Sb 54% | 0.97 | 0.80 | 0.63 | 0.80 |
| 97 | 9.15 | O 88% | 0.96 | 1.05 | 0.63 | 0.88 |
| 98 | 9.33 | O 73% | 0.63 | 0.84 | 0.47 | 0.65 |
| 99 | 9.41 | O 78% | 0.68 | 1.02 | 0.32 | 0.67 |
| 100 | 9.83 | O 63% | 0.64 | 0.50 | 0.83 | 0.65 |
| 101 | 9.91 | O 78% | 0.45 | 0.99 | −0.05 | 0.46 |
| 102 | 10.18 | Sb 68% | 0.92 | 1.03 | 0.96 | 0.97 |
| 103 | 10.19 | O 82% | 0.73 | 0.30 | 1.02 | 0.68 |
| 104 | 10.36 | O 72% | 0.11 | 0.43 | 0.41 | 0.32 |
| 105 | 10.38 | O 59% | 0.63 | 0.26 | 0.98 | 0.62 |
| 106 | 10.46 | O 84% | 0.47 | 0.94 | 0.54 | 0.65 |
| 107 | 10.63 | O 89% | 0.13 | 0.60 | 0.29 | 0.34 |
| 108 | 10.88 | O 75% | 0.43 | −0.18 | 0.41 | 0.22 |
| 109 | 10.89 | O 78% | 0.46 | 0.39 | 0.35 | 0.40 |
| 110 | 10.98 | O 97% | 0.93 | 0.64 | 0.84 | 0.81 |
| 111 | 11.72 | O 84% | 0.88 | 1.51 | 0.54 | 0.98 |
| 112 | 12.05 | O 88% | 0.80 | 1.38 | 0.55 | 0.91 |
| 113 | 12.08 | O 87% | 1.12 | 0.87 | 1.10 | 1.03 |
| 114 | 12.16 | O 83% | 0.82 | 1.24 | 0.79 | 0.95 |
| 115 | 12.39 | O 87% | 1.13 | 1.06 | 0.75 | 0.98 |
| 116 | 12.40 | O 87% | 0.75 | 1.18 | 0.81 | 0.92 |
| 117 | 12.43 | O 88% | 1.00 | 0.61 | 1.41 | 1.00 |
| 118 | 12.48 | O 83% | 0.93 | 1.14 | 0.76 | 0.95 |
| 119 | 12.64 | O 84% | 1.14 | 0.92 | 0.83 | 0.96 |
| 120 | 12.67 | O 89% | 1.15 | 1.02 | 0.54 | 0.90 |
| 121 | 12.72 | O 83% | 0.84 | 0.89 | 0.57 | 0.77 |
| 122 | 12.85 | O 75% | 1.28 | 1.50 | 0.70 | 1.16 |
| 123 | 12.97 | O 87% | 1.07 | 0.89 | 0.95 | 0.97 |
| 124 | 12.99 | O 83% | 0.99 | 1.33 | 1.35 | 1.22 |
| 125 | 13.01 | O 84% | 0.74 | 1.32 | 0.90 | 0.98 |
| 126 | 13.10 | O 90% | 0.81 | 0.54 | 1.07 | 0.81 |
| 127 | 13.21 | O 89% | 0.78 | 0.91 | 0.97 | 0.89 |
| 128 | 13.28 | O 87% | 1.35 | 0.88 | 0.88 | 1.04 |
| 129 | 13.37 | O 95% | 1.18 | 0.39 | 1.00 | 0.85 |
| 130 | 13.52 | O 82% | 1.30 | 1.00 | 0.58 | 0.96 |
| 131 | 13.59 | O 78% | 0.78 | 1.32 | 0.89 | 1.00 |
| 132 | 13.67 | O 95% | 1.15 | 0.61 | 1.14 | 0.97 |
| 133 | 13.93 | O 73% | 0.96 | 1.17 | 1.29 | 1.14 |
| 134 | 13.95 | O 73% | 0.97 | 1.11 | 1.32 | 1.13 |
| 135 | 14.54 | O 78% | 1.97 | 0.62 | 0.60 | 1.06 |
| 136 | 14.63 | O 85% | 1.29 | 0.58 | 0.66 | 0.84 |
| 137 | 14.93 | O 80% | 0.81 | 0.99 | 1.16 | 0.98 |
| 138 | 15.10 | O 97% | 0.68 | 0.47 | 0.81 | 0.66 |
| 139 | 15.18 | O 94% | 0.69 | 0.84 | 0.90 | 0.81 |
| 140 | 15.29 | O 99% | 0.77 | 0.71 | 0.82 | 0.77 |
| 141 | 15.41 | O 86% | 0.89 | 0.68 | 1.23 | 0.93 |
| 142 | 15.48 | O 97% | 0.46 | 0.85 | 0.55 | 0.62 |
| 143 | 15.50 | O 98% | 0.77 | 0.78 | 0.78 | 0.78 |
| 144 | 15.74 | O 98% | 0.63 | 0.93 | 0.60 | 0.72 |
| 145 | 17.49 | O 99% | 2.26 | 2.73 | 1.58 | 2.19 |
| 146 | 17.51 | O 99% | 1.76 | 3.19 | 1.74 | 2.23 |
| 147 | 18.15 | O 100% | 2.57 | 2.01 | 1.93 | 2.17 |
| 148 | 18.27 | O 98% | 1.46 | 2.76 | 1.92 | 2.05 |
| 149 | 18.34 | O 99% | 2.00 | 2.17 | 2.14 | 2.10 |
| 150 | 18.59 | O 97% | 1.69 | 2.53 | 1.89 | 2.04 |
| 151 | 18.96 | O 98% | 2.59 | 2.19 | 1.30 | 2.02 |
| 152 | 19.60 | O 97% | 2.36 | 1.89 | 1.28 | 1.84 |
| 153 | 19.91 | O 96% | 1.97 | 1.94 | 1.50 | 1.80 |
| 154 | 20.17 | O 97% | 1.41 | 2.27 | 2.21 | 1.96 |
| 155 | 20.49 | O 98% | 1.39 | 1.84 | 2.42 | 1.88 |
| 156 | 20.59 | O 97% | 1.30 | 1.66 | 2.79 | 1.92 |
| 157 | 20.76 | O 95% | 2.32 | 1.36 | 1.46 | 1.71 |
| 158 | 21.01 | O 97% | 1.22 | 1.87 | 2.20 | 1.76 |
| 159 | 21.07 | O 95% | 1.57 | 1.78 | 1.76 | 1.70 |
| 160 | 21.25 | O 95% | 1.54 | 1.62 | 1.64 | 1.60 |
| 161 | 21.45 | O 97% | 1.12 | 1.82 | 2.33 | 1.76 |
| 162 | 21.47 | O 95% | 1.43 | 1.42 | 2.11 | 1.65 |
| 163 | 21.79 | O 97% | 1.29 | 1.83 | 1.88 | 1.66 |
| 164 | 22.00 | O 95% | 2.68 | 1.25 | 1.20 | 1.71 |
| 165 | 22.06 | O 97% | 1.18 | 2.03 | 1.76 | 1.66 |
| 166 | 22.73 | O 95% | 1.15 | 2.40 | 1.52 | 1.69 |
| 167 | 22.79 | O 95% | 3.45 | 0.62 | 0.77 | 1.61 |
| 168 | 22.94 | O 94% | 3.54 | 0.56 | 0.99 | 1.70 |
| 169 | 23.14 | O 95% | 1.46 | 1.10 | 2.59 | 1.72 |
| 170 | 23.96 | O 94% | 1.25 | 1.88 | 1.13 | 1.42 |
| 171 | 24.23 | O 94% | 1.19 | 1.77 | 1.24 | 1.40 |
| 172 | 24.34 | O 96% | 1.33 | 1.25 | 1.85 | 1.48 |
| 173 | 24.71 | O 99% | 1.91 | 1.25 | 1.00 | 1.39 |
| 174 | 24.94 | O 99% | 1.02 | 1.84 | 1.17 | 1.34 |
| 175 | 25.00 | O 96% | 1.13 | 1.21 | 1.81 | 1.38 |
| 176 | 25.21 | O 99% | 0.82 | 0.99 | 2.30 | 1.37 |
| 177 | 25.38 | O 98% | 1.94 | 1.12 | 0.76 | 1.28 |
| 178 | 25.62 | O 97% | 0.81 | 1.38 | 1.85 | 1.34 |
| 179 | 25.66 | O 96% | 0.88 | 1.26 | 2.02 | 1.39 |
| 180 | 25.79 | O 97% | 1.63 | 1.22 | 1.12 | 1.32 |

Over the whole mesh, with the branches numbered by frequency at each wave vector:

| Branch | Range (THz) | Mean γ | Its standard deviation | Heat capacity at 300 K (k) | Mostly |
| --- | --- | --- | --- | --- | --- |
| 1 | 0.28 to 0.79 | −3.46 | 2.28 | 0.999 | Hg 51% |
| 2 | 0.38 to 0.87 | −3.11 | 1.67 | 0.999 | Hg 60% |
| 3 | 0.68 to 1.03 | −0.46 | 1.22 | 0.998 | Hg 38% |
| 4 | 0.73 to 1.05 | 0.65 | 1.29 | 0.998 | Tl 43% |
| 5 | 0.81 to 1.09 | −0.45 | 0.87 | 0.998 | Hg 40% |
| 6 | 0.87 to 1.14 | −0.47 | 0.94 | 0.997 | Hg 48% |
| 7 | 1.03 to 1.19 | −2.64 | 1.44 | 0.997 | Hg 71% |
| 8 | 1.08 to 1.23 | −2.69 | 1.22 | 0.997 | Hg 73% |
| 9 | 1.11 to 1.38 | 0.07 | 1.77 | 0.997 | Hg 55% |
| 10 | 1.20 to 1.43 | 1.08 | 1.34 | 0.996 | Hg 49% |
| 11 | 1.24 to 1.49 | 1.56 | 0.72 | 0.996 | Hg 43% |
| 12 | 1.28 to 1.53 | 2.29 | 0.69 | 0.995 | Tl 38% |
| 13 | 1.50 to 1.59 | 2.10 | 0.54 | 0.995 | Hg 37% |
| 14 | 1.54 to 1.64 | 1.92 | 0.35 | 0.995 | Hg 36% |
| 15 | 1.57 to 1.83 | 1.34 | 0.84 | 0.994 | Hg 39% |
| 16 | 1.61 to 1.87 | 0.69 | 0.75 | 0.993 | Hg 45% |
| 17 | 1.71 to 1.97 | 0.99 | 0.34 | 0.993 | Tl 34% |
| 18 | 1.80 to 2.16 | 1.01 | 0.36 | 0.991 | Tl 25% |
| 19 | 2.03 to 2.32 | 1.15 | 0.71 | 0.990 | Ag 30% |
| 20 | 2.13 to 2.35 | 1.34 | 0.75 | 0.989 | Ag 34% |
| 21 | 2.21 to 2.53 | 0.69 | 0.69 | 0.988 | Ag 27% |
| 22 | 2.25 to 2.57 | 0.99 | 0.59 | 0.987 | Ag 34% |
| 23 | 2.37 to 2.62 | 0.93 | 0.42 | 0.987 | Ag 37% |
| 24 | 2.42 to 2.70 | 0.88 | 0.44 | 0.986 | Ag 35% |
| 25 | 2.56 to 2.77 | 0.71 | 0.52 | 0.985 | Ag 34% |
| 26 | 2.62 to 2.85 | 0.50 | 0.41 | 0.984 | Ag 37% |
| 27 | 2.72 to 2.95 | 0.56 | 0.39 | 0.983 | Ag 38% |
| 28 | 2.81 to 3.06 | 0.31 | 0.44 | 0.982 | Sb 31% |
| 29 | 2.90 to 3.19 | 0.26 | 0.62 | 0.980 | Sb 37% |
| 30 | 3.00 to 3.32 | 0.48 | 0.51 | 0.979 | Sb 35% |
| 31 | 3.17 to 3.40 | 0.76 | 0.40 | 0.977 | K 44% |
| 32 | 3.28 to 3.54 | 0.57 | 0.47 | 0.976 | K 38% |
| 33 | 3.41 to 3.71 | 0.31 | 0.36 | 0.974 | Sb 38% |
| 34 | 3.50 to 3.83 | 0.42 | 0.36 | 0.972 | Sb 38% |
| 35 | 3.56 to 3.91 | 0.23 | 0.37 | 0.971 | Sb 43% |
| 36 | 3.68 to 4.04 | 0.14 | 0.24 | 0.969 | Sb 47% |
| 37 | 3.80 to 4.20 | 0.12 | 0.26 | 0.967 | Sb 48% |
| 38 | 3.87 to 4.28 | 0.25 | 0.22 | 0.965 | Sb 47% |
| 39 | 4.04 to 4.41 | 0.26 | 0.16 | 0.963 | Sb 48% |
| 40 | 4.17 to 4.47 | 0.33 | 0.16 | 0.961 | Sb 48% |
| 41 | 4.30 to 4.65 | 0.29 | 0.17 | 0.959 | Sb 48% |
| 42 | 4.43 to 4.75 | 0.22 | 0.22 | 0.957 | Sb 47% |
| 43 | 4.51 to 4.82 | 0.22 | 0.18 | 0.955 | Sb 47% |
| 44 | 4.59 to 4.89 | 0.27 | 0.17 | 0.954 | Sb 46% |
| 45 | 4.65 to 4.99 | 0.34 | 0.16 | 0.952 | Sb 46% |
| 46 | 4.74 to 5.03 | 0.36 | 0.16 | 0.950 | Sb 44% |
| 47 | 4.80 to 5.08 | 0.35 | 0.12 | 0.948 | Sb 41% |
| 48 | 5.00 to 5.16 | 0.30 | 0.13 | 0.947 | Sb 39% |
| 49 | 5.07 to 5.22 | 0.34 | 0.14 | 0.945 | Sb 38% |
| 50 | 5.14 to 5.29 | 0.33 | 0.15 | 0.944 | Sb 39% |
| 51 | 5.22 to 5.38 | 0.31 | 0.11 | 0.942 | Sb 37% |
| 52 | 5.31 to 5.48 | 0.29 | 0.15 | 0.941 | Sb 36% |
| 53 | 5.36 to 5.49 | 0.23 | 0.19 | 0.939 | Sb 35% |
| 54 | 5.43 to 5.57 | 0.33 | 0.12 | 0.938 | Sb 33% |
| 55 | 5.48 to 5.67 | 0.26 | 0.18 | 0.936 | Sb 37% |
| 56 | 5.58 to 5.72 | 0.31 | 0.16 | 0.935 | Sb 37% |
| 57 | 5.66 to 5.78 | 0.42 | 0.11 | 0.933 | Sb 39% |
| 58 | 5.72 to 5.89 | 0.44 | 0.10 | 0.932 | Sb 39% |
| 59 | 5.82 to 5.93 | 0.35 | 0.13 | 0.930 | O 38% |
| 60 | 5.86 to 6.00 | 0.35 | 0.15 | 0.928 | O 45% |
| 61 | 5.96 to 6.08 | 0.37 | 0.11 | 0.926 | O 47% |
| 62 | 6.01 to 6.18 | 0.33 | 0.13 | 0.925 | O 49% |
| 63 | 6.05 to 6.28 | 0.41 | 0.11 | 0.923 | O 44% |
| 64 | 6.12 to 6.33 | 0.38 | 0.11 | 0.921 | O 45% |
| 65 | 6.22 to 6.41 | 0.43 | 0.10 | 0.919 | O 45% |
| 66 | 6.29 to 6.51 | 0.43 | 0.11 | 0.917 | O 47% |
| 67 | 6.40 to 6.58 | 0.45 | 0.11 | 0.915 | O 47% |
| 68 | 6.50 to 6.68 | 0.47 | 0.12 | 0.913 | O 44% |
| 69 | 6.57 to 6.75 | 0.52 | 0.10 | 0.910 | O 44% |
| 70 | 6.64 to 6.84 | 0.51 | 0.11 | 0.908 | O 44% |
| 71 | 6.77 to 6.94 | 0.66 | 0.09 | 0.905 | O 44% |
| 72 | 6.84 to 7.03 | 0.71 | 0.10 | 0.903 | O 44% |
| 73 | 6.96 to 7.08 | 0.70 | 0.08 | 0.901 | O 47% |
| 74 | 7.01 to 7.22 | 0.72 | 0.10 | 0.899 | O 49% |
| 75 | 7.14 to 7.36 | 0.75 | 0.09 | 0.895 | O 49% |
| 76 | 7.29 to 7.50 | 0.73 | 0.10 | 0.892 | O 52% |
| 77 | 7.37 to 7.59 | 0.77 | 0.09 | 0.889 | O 53% |
| 78 | 7.44 to 7.65 | 0.73 | 0.07 | 0.886 | O 60% |
| 79 | 7.61 to 7.76 | 0.69 | 0.06 | 0.883 | O 65% |
| 80 | 7.67 to 7.86 | 0.66 | 0.07 | 0.880 | O 68% |
| 81 | 7.75 to 7.96 | 0.70 | 0.06 | 0.878 | O 70% |
| 82 | 7.86 to 8.03 | 0.69 | 0.07 | 0.876 | O 73% |
| 83 | 7.95 to 8.11 | 0.67 | 0.07 | 0.874 | O 72% |
| 84 | 8.01 to 8.16 | 0.71 | 0.06 | 0.872 | O 75% |
| 85 | 8.12 to 8.28 | 0.68 | 0.05 | 0.868 | O 73% |
| 86 | 8.20 to 8.35 | 0.63 | 0.07 | 0.866 | O 78% |
| 87 | 8.28 to 8.46 | 0.64 | 0.06 | 0.863 | O 76% |
| 88 | 8.40 to 8.53 | 0.63 | 0.06 | 0.860 | O 75% |
| 89 | 8.50 to 8.64 | 0.65 | 0.07 | 0.857 | O 75% |
| 90 | 8.56 to 8.71 | 0.74 | 0.07 | 0.855 | O 69% |
| 91 | 8.66 to 8.82 | 0.73 | 0.07 | 0.852 | O 74% |
| 92 | 8.71 to 8.91 | 0.72 | 0.07 | 0.849 | O 74% |
| 93 | 8.76 to 8.99 | 0.74 | 0.07 | 0.847 | O 74% |
| 94 | 8.84 to 9.05 | 0.74 | 0.07 | 0.845 | O 75% |
| 95 | 8.96 to 9.11 | 0.75 | 0.07 | 0.842 | O 72% |
| 96 | 9.04 to 9.18 | 0.73 | 0.08 | 0.840 | O 70% |
| 97 | 9.14 to 9.36 | 0.79 | 0.07 | 0.837 | O 63% |
| 98 | 9.26 to 9.47 | 0.70 | 0.07 | 0.833 | O 64% |
| 99 | 9.35 to 9.61 | 0.69 | 0.07 | 0.828 | O 68% |
| 100 | 9.47 to 9.80 | 0.72 | 0.07 | 0.824 | O 59% |
| 101 | 9.54 to 10.00 | 0.72 | 0.12 | 0.820 | O 61% |
| 102 | 9.65 to 10.13 | 0.70 | 0.13 | 0.817 | O 60% |
| 103 | 9.94 to 10.20 | 0.57 | 0.07 | 0.810 | O 71% |
| 104 | 10.06 to 10.34 | 0.52 | 0.09 | 0.805 | O 73% |
| 105 | 10.17 to 10.45 | 0.49 | 0.08 | 0.801 | O 75% |
| 106 | 10.34 to 10.67 | 0.47 | 0.05 | 0.796 | O 76% |
| 107 | 10.46 to 10.81 | 0.43 | 0.05 | 0.790 | O 79% |
| 108 | 10.57 to 11.03 | 0.35 | 0.06 | 0.785 | O 83% |
| 109 | 10.92 to 11.63 | 0.74 | 0.15 | 0.767 | O 88% |
| 110 | 11.14 to 11.81 | 0.85 | 0.08 | 0.757 | O 89% |
| 111 | 11.57 to 12.01 | 0.91 | 0.08 | 0.749 | O 88% |
| 112 | 11.71 to 12.11 | 0.88 | 0.07 | 0.744 | O 89% |
| 113 | 11.93 to 12.20 | 0.93 | 0.06 | 0.739 | O 88% |
| 114 | 12.07 to 12.28 | 0.95 | 0.06 | 0.735 | O 88% |
| 115 | 12.23 to 12.38 | 0.94 | 0.05 | 0.731 | O 89% |
| 116 | 12.33 to 12.43 | 0.97 | 0.07 | 0.728 | O 88% |
| 117 | 12.38 to 12.52 | 0.95 | 0.06 | 0.726 | O 88% |
| 118 | 12.46 to 12.61 | 0.91 | 0.05 | 0.723 | O 87% |
| 119 | 12.56 to 12.68 | 0.84 | 0.05 | 0.720 | O 87% |
| 120 | 12.61 to 12.78 | 0.87 | 0.08 | 0.717 | O 87% |
| 121 | 12.70 to 12.86 | 0.97 | 0.07 | 0.714 | O 87% |
| 122 | 12.78 to 12.96 | 0.99 | 0.05 | 0.710 | O 87% |
| 123 | 12.90 to 13.00 | 0.99 | 0.05 | 0.708 | O 86% |
| 124 | 12.97 to 13.13 | 0.98 | 0.06 | 0.705 | O 86% |
| 125 | 13.01 to 13.21 | 0.98 | 0.05 | 0.702 | O 87% |
| 126 | 13.11 to 13.29 | 0.97 | 0.04 | 0.699 | O 88% |
| 127 | 13.19 to 13.34 | 0.99 | 0.05 | 0.696 | O 86% |
| 128 | 13.24 to 13.46 | 0.93 | 0.06 | 0.693 | O 89% |
| 129 | 13.28 to 13.52 | 0.98 | 0.05 | 0.690 | O 86% |
| 130 | 13.33 to 13.65 | 1.00 | 0.04 | 0.687 | O 85% |
| 131 | 13.54 to 13.74 | 1.02 | 0.03 | 0.682 | O 84% |
| 132 | 13.60 to 13.91 | 1.06 | 0.03 | 0.677 | O 79% |
| 133 | 13.89 to 14.39 | 1.02 | 0.06 | 0.667 | O 80% |
| 134 | 13.98 to 14.55 | 0.94 | 0.05 | 0.658 | O 83% |
| 135 | 14.41 to 14.81 | 0.98 | 0.02 | 0.648 | O 80% |
| 136 | 14.58 to 15.01 | 0.87 | 0.10 | 0.636 | O 87% |
| 137 | 14.92 to 15.11 | 0.84 | 0.08 | 0.631 | O 88% |
| 138 | 15.05 to 15.26 | 0.80 | 0.08 | 0.627 | O 91% |
| 139 | 15.15 to 15.33 | 0.80 | 0.06 | 0.624 | O 93% |
| 140 | 15.19 to 15.44 | 0.82 | 0.05 | 0.620 | O 92% |
| 141 | 15.33 to 15.49 | 0.81 | 0.04 | 0.617 | O 95% |
| 142 | 15.42 to 15.59 | 0.82 | 0.05 | 0.613 | O 97% |
| 143 | 15.52 to 15.76 | 0.75 | 0.06 | 0.608 | O 93% |
| 144 | 15.74 to 16.14 | 0.78 | 0.06 | 0.601 | O 92% |
| 145 | 17.51 to 17.88 | 2.17 | 0.02 | 0.534 | O 99% |
| 146 | 17.55 to 17.97 | 2.14 | 0.03 | 0.530 | O 98% |
| 147 | 17.96 to 18.60 | 2.06 | 0.04 | 0.512 | O 98% |
| 148 | 18.17 to 18.69 | 2.05 | 0.05 | 0.507 | O 98% |
| 149 | 18.33 to 19.05 | 2.06 | 0.05 | 0.497 | O 98% |
| 150 | 18.66 to 19.17 | 1.99 | 0.03 | 0.489 | O 97% |
| 151 | 18.88 to 19.44 | 1.98 | 0.03 | 0.483 | O 97% |
| 152 | 19.19 to 19.70 | 1.93 | 0.03 | 0.471 | O 97% |
| 153 | 19.39 to 19.96 | 1.90 | 0.04 | 0.463 | O 97% |
| 154 | 19.71 to 20.25 | 1.89 | 0.03 | 0.454 | O 97% |
| 155 | 19.96 to 20.54 | 1.83 | 0.03 | 0.444 | O 97% |
| 156 | 20.28 to 20.65 | 1.81 | 0.04 | 0.437 | O 96% |
| 157 | 20.49 to 21.00 | 1.76 | 0.03 | 0.430 | O 96% |
| 158 | 20.67 to 21.12 | 1.73 | 0.03 | 0.425 | O 96% |
| 159 | 21.00 to 21.32 | 1.69 | 0.04 | 0.417 | O 96% |
| 160 | 21.24 to 21.65 | 1.70 | 0.03 | 0.407 | O 96% |
| 161 | 21.46 to 21.86 | 1.69 | 0.03 | 0.401 | O 96% |
| 162 | 21.58 to 22.21 | 1.69 | 0.02 | 0.395 | O 96% |
| 163 | 21.76 to 22.30 | 1.69 | 0.03 | 0.389 | O 96% |
| 164 | 21.87 to 22.43 | 1.68 | 0.02 | 0.385 | O 96% |
| 165 | 22.06 to 22.68 | 1.69 | 0.03 | 0.379 | O 96% |
| 166 | 22.22 to 22.78 | 1.69 | 0.03 | 0.374 | O 95% |
| 167 | 22.55 to 22.86 | 1.68 | 0.02 | 0.368 | O 95% |
| 168 | 22.69 to 23.08 | 1.69 | 0.02 | 0.362 | O 95% |
| 169 | 23.07 to 23.99 | 1.48 | 0.06 | 0.347 | O 93% |
| 170 | 23.51 to 24.12 | 1.46 | 0.02 | 0.336 | O 94% |
| 171 | 23.75 to 24.45 | 1.42 | 0.03 | 0.327 | O 94% |
| 172 | 24.38 to 24.69 | 1.39 | 0.01 | 0.315 | O 96% |
| 173 | 24.68 to 25.05 | 1.38 | 0.01 | 0.308 | O 97% |
| 174 | 24.95 to 25.13 | 1.37 | 0.01 | 0.303 | O 97% |
| 175 | 25.00 to 25.29 | 1.37 | 0.01 | 0.299 | O 97% |
| 176 | 25.20 to 25.39 | 1.38 | 0.01 | 0.297 | O 98% |
| 177 | 25.35 to 25.57 | 1.33 | 0.03 | 0.292 | O 97% |
| 178 | 25.45 to 25.63 | 1.35 | 0.01 | 0.290 | O 97% |
| 179 | 25.58 to 25.75 | 1.32 | 0.02 | 0.287 | O 96% |
| 180 | 25.73 to 25.97 | 1.32 | 0.00 | 0.283 | O 96% |

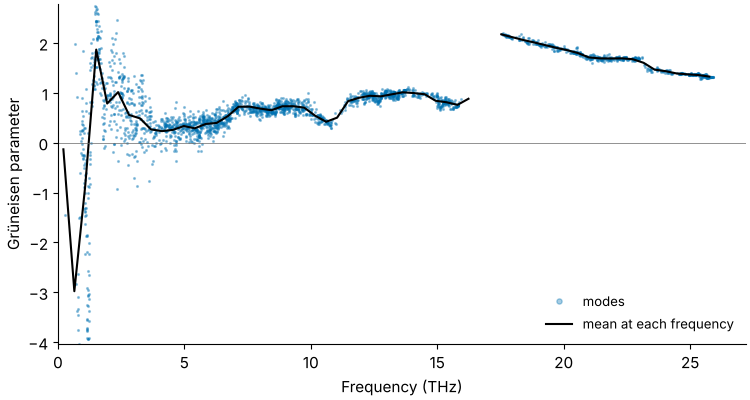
The volume Grüneisen parameters of 2,500 modes of F1-3 picked at random from the mesh, of which 18 lie outside the plot. A positive one softens as the crystal swells. Modes with a negative one hold 7.3% of the heat capacity at 300 K.

#### Expansion to first order

Warming at a fixed cell builds up a thermal pressure, positive in compression, whose slope with temperature is Σ c·γᵢ/V over the modes, where c is a mode's heat capacity. Letting the cell yield turns that into α = S·Σ c·γ/V. At 300 K, Cv = 2.3148 k per atom and V = 13.866 Å³ per atom, so Cv/V = 2.3049 MPa/K.

| Direction | γ, weighted by heat capacity | Thermal pressure's slope (MPa/K) | α (10⁻⁶/K) |
| --- | --- | --- | --- |
| xx | 0.681 | 1.571 | 3.69 |
| yy | 0.774 | 1.784 | 5.52 |
| zz | 0.517 | 1.191 | 1.76 |
| yz | 0.000 | 0.000 | 0.00 |
| xz | 0.037 | 0.084 | 1.96 |
| xy | 0.000 | 0.000 | 0.00 |

The first three add up to a volume coefficient of 11.0×10⁻⁶/K, and the shears are engineering strains. The tensor's principal values are 1.4, 4.1, 5.5×10⁻⁶/K. Zero-point motion alone swells the static cell by 0.59% in volume. The heat capacity at constant pressure adds T·V·α·C·α, which is 0.0054 k per atom at 300 K.

| T (K) | γ = αBV/Cv | α along a (10⁻⁶/K) | along b | along c | α volume | Volume over the static one (%) | Cp (J/(K mol of atoms)) |
| --- | --- | --- | --- | --- | --- | --- | --- |
| 30 | 0.122 | 1.34 | 0.32 | 0.17 | 0.25 | 0.594 | 2.371 |
| 40 | 0.241 | 1.41 | 0.70 | 0.24 | 0.70 | 0.594 | 3.381 |
| 50 | 0.296 | 1.38 | 1.05 | 0.32 | 1.13 | 0.595 | 4.393 |
| 75 | 0.365 | 1.19 | 1.81 | 0.61 | 2.18 | 0.599 | 6.882 |
| 100 | 0.413 | 1.09 | 2.43 | 0.99 | 3.28 | 0.606 | 9.160 |
| 125 | 0.457 | 1.12 | 2.98 | 1.40 | 4.41 | 0.616 | 11.159 |
| 150 | 0.497 | 1.25 | 3.47 | 1.81 | 5.55 | 0.628 | 12.893 |
| 200 | 0.567 | 1.66 | 4.32 | 2.56 | 7.69 | 0.662 | 15.682 |
| 250 | 0.620 | 2.12 | 4.99 | 3.19 | 9.51 | 0.705 | 17.753 |
| 300 | 0.658 | 2.53 | 5.52 | 3.70 | 10.97 | 0.756 | 19.291 |
| 350 | 0.686 | 2.87 | 5.92 | 4.08 | 12.11 | 0.814 | 20.440 |
| 400 | 0.707 | 3.14 | 6.22 | 4.38 | 12.99 | 0.877 | 21.308 |
| 450 | 0.722 | 3.36 | 6.45 | 4.61 | 13.68 | 0.943 | 21.974 |
| 500 | 0.733 | 3.53 | 6.63 | 4.80 | 14.21 | 1.013 | 22.493 |
| 600 | 0.749 | 3.78 | 6.89 | 5.06 | 14.98 | 1.159 | 23.236 |
| 700 | 0.759 | 3.95 | 7.06 | 5.23 | 15.48 | 1.312 | 23.732 |
| 800 | 0.766 | 4.07 | 7.17 | 5.34 | 15.82 | 1.469 | 24.081 |
| 900 | 0.771 | 4.15 | 7.25 | 5.42 | 16.07 | 1.628 | 24.339 |
| 1000 | 0.774 | 4.21 | 7.31 | 5.49 | 16.25 | 1.790 | 24.537 |

Under 30 K the mesh is too coarse for the few modes that count.

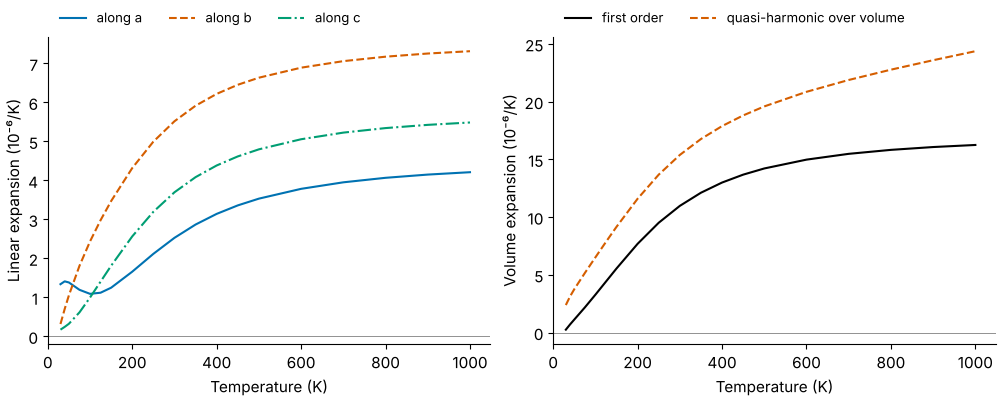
The coefficients of thermal expansion of F1-3, along the conventional cell's axes to first order (left) and of its volume (right). The quasi-harmonic curve ends where its least free energy leaves the volumes in the fit, or at 1,000 K.

#### The quasi-harmonic approximation over volume

At each of these volumes the cell's shape and the atoms were relaxed in the static potential, and the phonons were calculated again. Energies are in meV per atom, the static one being measured from the static minimum.

| Change (%) | Volume (Å³/atom) | Static energy | Static pressure (GPa) | Lowest mode (THz) | Mean (THz) | Phonons' free energy at 0 K | 300 K | 600 K | 900 K | In the fit |
| --- | --- | --- | --- | --- | --- | --- | --- | --- | --- | --- |
| −3.5 | 13.381 | 7.78 | 5.306 | 0.28 | 10.789 | 66.93 | 31.61 | −63.71 | −195.67 | yes |
| −2.0 | 13.589 | 2.47 | 2.910 | 0.28 | 10.612 | 65.83 | 30.22 | −65.84 | −198.64 | yes |
| −1.0 | 13.727 | 0.61 | 1.410 | 0.28 | 10.489 | 65.07 | 29.08 | −67.68 | −201.26 | yes |
| 0.0 | 13.866 | 0.00 | 0.000 | 0.28 | 10.372 | 64.34 | 28.10 | −69.21 | −203.42 | yes |
| 1.0 | 14.005 | 0.59 | −1.351 | 0.28 | 10.256 | 63.62 | 27.12 | −70.74 | −205.58 | yes |
| 2.0 | 14.143 | 2.32 | −2.631 | 0.28 | 10.136 | 62.88 | 26.04 | −72.48 | −208.06 | yes |
| 3.5 | 14.351 | 6.91 | −4.412 | 0.28 | 9.961 | 61.79 | 24.44 | −75.07 | −211.76 | yes |
| 5.0 | 14.559 | 13.71 | −6.045 | 0.29 | 9.790 | 60.73 | 22.90 | −77.56 | −215.31 | yes |
| 7.0 | 14.837 | 25.90 | −7.991 | 0.29 | 9.563 | 59.32 | 20.65 | −81.32 | −220.72 | yes |
| 9.5 | 15.183 | 41.89 | −9.184 | 0.30 | 9.410 | 58.37 | 19.67 | −82.65 | −222.53 | no |

Modes that are imaginary or under 0.1 THz are left out of the sums, and take their entropy with them. So the fit uses the longest run of volumes round the static one in which a real lowest mode keeps a third of its frequency, the share that is left out changes by under 0.05%, the cell relaxed, and the results lie on smooth curves.

The static energy is fitted by a third-order Birch–Murnaghan curve, which gives the calculated pressures within 0.04 GPa, and the phonons' free energy by a parabola, which misses it at 300 K by at most 0.075 meV per atom. Their sum F is least at the equilibrium volume. There B = V·∂²F/∂V², α = (∂s/∂V)/B with s the entropy, and Cp = Cv + T·V·B·α².

| T (K) | Volume (Å³/atom) | B (GPa) | α volume (10⁻⁶/K) | The same to first order | Cp (J/(K mol of atoms)) |
| --- | --- | --- | --- | --- | --- |
| 0 | 13.9510 | 134.8 | 0.0 | 0.0 | 0.000 |
| 50 | 13.9524 | 134.6 | 3.8 | 1.1 | 4.412 |
| 75 | 13.9539 | 134.4 | 5.2 | 2.2 | 6.910 |
| 100 | 13.9557 | 134.2 | 6.5 | 3.3 | 9.199 |
| 125 | 13.9583 | 133.9 | 7.9 | 4.4 | 11.211 |
| 150 | 13.9612 | 133.6 | 9.2 | 5.5 | 12.957 |
| 200 | 13.9685 | 132.9 | 11.6 | 7.7 | 15.767 |
| 250 | 13.9776 | 132.1 | 13.7 | 9.5 | 17.856 |
| 300 | 13.9878 | 131.3 | 15.4 | 11.0 | 19.406 |
| 350 | 13.9990 | 130.4 | 16.8 | 12.1 | 20.564 |
| 400 | 14.0110 | 129.5 | 17.9 | 13.0 | 21.441 |
| 450 | 14.0238 | 128.6 | 18.8 | 13.7 | 22.117 |
| 500 | 14.0373 | 127.6 | 19.6 | 14.2 | 22.646 |
| 600 | 14.0656 | 125.6 | 20.8 | 15.0 | 23.413 |
| 700 | 14.0959 | 123.6 | 21.9 | 15.5 | 23.937 |
| 800 | 14.1275 | 121.5 | 22.8 | 15.8 | 24.319 |
| 900 | 14.1603 | 119.4 | 23.6 | 16.1 | 24.616 |
| 1000 | 14.1941 | 117.3 | 24.4 | 16.2 | 24.858 |

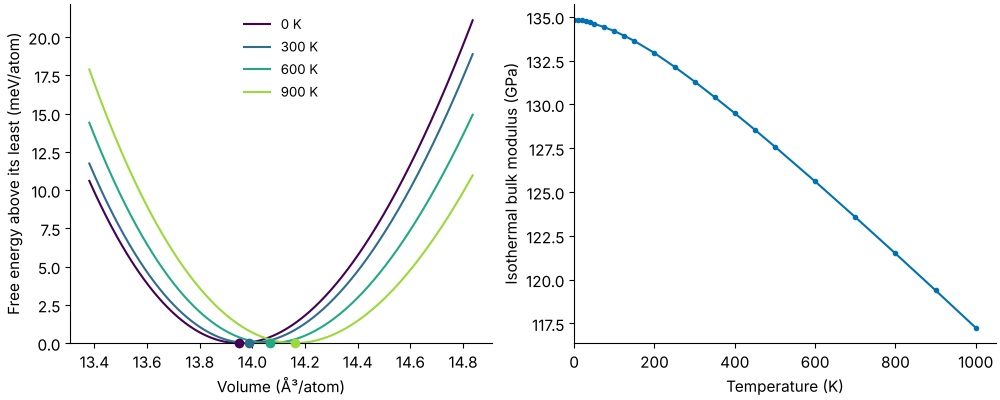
The fitted quasi-harmonic free energy of F1-3 against volume, each curve measured from its own lowest value, with a dot on each minimum that lies inside the range (left). The bulk modulus is the curvature at the minimum (right).

#### Error bars

A repeat of F1-3 in a supercell of 1380 atoms had atoms that moved by 0.42 Å under one sign of the xz strain and 0.07 Å under the other, and so fell into another minimum, so it gives no value, and the results are sensitive to those settings.

The fit over volume was repeated without an outer volume.

| Fit | B (GPa) | α volume (10⁻⁶/K) |
| --- | --- | --- |
| All volumes | 131.31 | 15.38 |
| Without the smallest | 131.85 | 15.42 |
| Without the largest | 131.85 | 15.24 |

| Value | Source | Arithmetic | Change |
| --- | --- | --- | --- |
| Volume expansion, first order (10⁻⁶/K) | the two theories | 15.38 − 10.97 | 4.41 |
| Volume expansion, quasi-harmonic over volume (10⁻⁶/K) | the two theories | 10.97 − 15.38 | −4.41 |
| Volume expansion, quasi-harmonic over volume (10⁻⁶/K) | the fit's range | 15.24 − 15.38 | −0.14 |
| Grüneisen parameter, αBV/Cv | the two theories | 4.41 × 0.0600, which is BV/Cv in 10⁶ K | 0.26 |
| Cp (J/(K mol of atoms)) | the expansion's bar | 2 × 4.41/10.97 × 0.04, which is Cp − Cv | 0.03 |
| Bulk modulus, quasi-harmonic over volume (GPa) | the fit's range | 131.85 − 131.31 | 0.54 |

A value's bar is the root of the sum of the squares of its changes, and at least one in the last place that is printed.

### The polymorph's values

| At 300 K | Value | Error bar | The bar covers |
| --- | --- | --- | --- |
| Volume expansion, first order (10⁻⁶/K) | 11.0 | ±4.4 | the two theories |
| Volume expansion, quasi-harmonic over volume (10⁻⁶/K) | 15.4 | ±4.4 | the two theories; the fit's range |
| Grüneisen parameter, αBV/Cv | 0.66 | ±0.26 | the two theories |
| Cp (J/(K mol of atoms)) | 19.29 | ±0.03 | the expansion's bar |
| Vibrational entropy (J/(K mol of atoms)) | 23.24 | not calculated | nothing |
| Static bulk modulus (GPa) | 138.3 | not calculated | nothing |
| Bulk modulus, quasi-harmonic over volume (GPa) | 131.3 | ±0.5 | the fit's range |
| Cp (J/(g K)) | 0.320 | ±0.001 | the expansion's bar |
| Debye temperature of the hot limit, from the mean square frequency (K) | 777 | not calculated | nothing |

The linear expansion of F1-3 at 300 K, to first order and in 10⁻⁶/K, is:

| Run | Along a | Along b | Along c | Least principal value | Middle | Greatest |
| --- | --- | --- | --- | --- | --- | --- |
| Main | 2.5 | 5.5 | 3.7 | 1.4 | 4.1 | 5.5 |

As a test, six supercells were drawn from the harmonic phonons' own distribution of displacements, with zero-point motion. This is the rms force that the harmonic constants miss in them, as a share of the whole, at the first of 100, 300 and 600 K where it passes 40%. The test's supercell is smaller than the phonons', and has harmonic constants of its own. A large share need not shift an element's mean frequency much.

| T (K) | All atoms of F1-3 | O | K | Ag | Sb | Hg | Tl |
| --- | --- | --- | --- | --- | --- | --- | --- |
| 300 | 21% | 18% | 29% | 43% | 21% | 52% | 42% |

No bar covers anharmonicity beyond the quasi-harmonic level or the functional's error. A repeat of F1-3 in a supercell of 1380 atoms had atoms that moved by 0.42 Å under one sign of the xz strain and 0.07 Å under the other, and so fell into another minimum, so it gives no value, and the results are sensitive to those settings. Even at 100 K the two routes give 3.3 and 6.5 × 10⁻⁶/K for F1-3, so their difference may be partly numerical. For Hg in F1-3 52% of the rms force isn't harmonic at 300 K, so that element's motion is rough from there. No separate long-range electric term is added to the phonons, so the splitting of longitudinal from transverse optical modes is missing at Γ and rough near it. Values above room temperature assume that the phase survives.



Further known sources of error: the size of the finite steps or strains.

## Powder patterns and thermal motion of polymorph F1-3

DFT here is VASP in r²SCAN+rVV10.

The phonons here are calculated in the learned interatomic potential that was used for the structure search.

A powder pattern is how a laboratory would recognise the phase. The lines' places follow from the cell by Bragg's law, λ = 2d sin θ, and their strengths from the structure factor F = Σ f·exp(−2π² g·U·g)·exp(2πi g·r), summed over the atoms. Here g is the reciprocal vector of length 1/d, r an atom's place, U its tensor of mean square displacements, and f its scattering strength. For X-rays f starts at the atomic number and falls with sin θ/λ, and for neutrons it's a fixed length, which doesn't grow with the atomic number. Both come from standard tables for neutral, natural atoms. The wavelength is set to λ = 1.5406 Å (copper Kα₁) throughout.

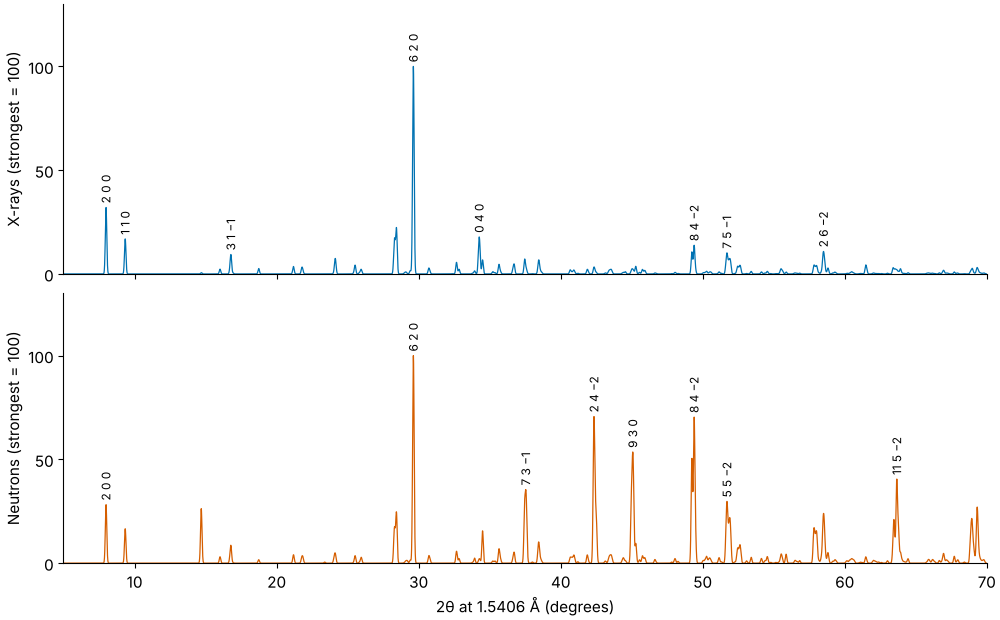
The calculated powder pattern of F1-3, for X-rays (top) and neutrons (bottom). Lines are given a full width of 0.12°, and some strong peaks are labelled, in the conventional cell of F1-3, by the reflection that adds the most at their top.

### Polymorph F1-3

DFT's static cell, in Cc, has a = 23.226, b = 10.439 and c = 7.344 Å, with α = 90.0°, β = 108.1° and γ = 90.0°. The thermal strain comes from the learned potential's phonons in twelve strained cells. To first order it is the elastic compliance times Σ E·γ/V, where E is a mode's energy with its zero-point part, γ its Grüneisen tensor and V the volume. At 300 K that gives 0.22%, 0.31% and 0.26% along a, b and c. The cell then has a = 23.276, b = 10.471 and c = 7.363 Å, with α = 90.0°, β = 108.1° and γ = 90.0°, which is 0.8% larger in volume. The fractional coordinates are left as DFT's.

#### Thermal motion

An atom of mass m has U = Σ E·e·e*/(m·ω²), averaged over the mesh's wave vectors and summed over the branches, where E is a mode's energy with its zero-point part and e the atom's part of its eigenvector. These come from the learned potential's harmonic phonons, on a mesh of 8×6×6. A finite mesh misses a little of the longest waves' motion. At 300 K the distinct sites have the following, in Å², with B = 8π²U for the mean.

| Element and Wyckoff letter | x | y | z | Least U | Middle | Greatest | Mean U | B |
| --- | --- | --- | --- | --- | --- | --- | --- | --- |
| O a | 0.1247 | 0.5692 | 0.0253 | 0.0035 | 0.0067 | 0.0151 | 0.0085 | 0.67 |
| O a | 0.1236 | 0.1806 | 0.0157 | 0.0033 | 0.0064 | 0.0133 | 0.0076 | 0.60 |
| O a | 0.6915 | 0.8747 | 0.2878 | 0.0035 | 0.0063 | 0.0104 | 0.0067 | 0.53 |
| O a | 0.0588 | 0.3806 | 0.7640 | 0.0034 | 0.0065 | 0.0140 | 0.0080 | 0.63 |
| O a | 0.0607 | 0.3635 | 0.1631 | 0.0037 | 0.0070 | 0.0079 | 0.0062 | 0.49 |
| O a | 0.6895 | 0.8773 | 0.8919 | 0.0035 | 0.0066 | 0.0134 | 0.0078 | 0.62 |
| O a | 0.7884 | 0.5746 | 0.6792 | 0.0034 | 0.0060 | 0.0090 | 0.0061 | 0.48 |
| O a | 0.7898 | 0.1829 | 0.6821 | 0.0032 | 0.0066 | 0.0138 | 0.0079 | 0.62 |
| O a | 0.8547 | 0.3774 | 0.9369 | 0.0032 | 0.0060 | 0.0097 | 0.0063 | 0.50 |
| O a | 0.7251 | 0.3740 | 0.4237 | 0.0033 | 0.0060 | 0.0123 | 0.0072 | 0.57 |
| O a | 0.7208 | 0.3832 | 0.8062 | 0.0035 | 0.0065 | 0.0090 | 0.0063 | 0.50 |
| O a | 0.8557 | 0.3765 | 0.5530 | 0.0033 | 0.0057 | 0.0093 | 0.0061 | 0.48 |
| O a | 0.9584 | 0.0699 | 0.3442 | 0.0033 | 0.0062 | 0.0123 | 0.0072 | 0.57 |
| O a | 0.9569 | 0.6793 | 0.3488 | 0.0033 | 0.0058 | 0.0094 | 0.0062 | 0.49 |
| O a | 0.0213 | 0.8764 | 0.6025 | 0.0033 | 0.0060 | 0.0142 | 0.0078 | 0.62 |
| O a | 0.8909 | 0.8726 | 0.0822 | 0.0033 | 0.0059 | 0.0105 | 0.0066 | 0.52 |
| O a | 0.8898 | 0.8794 | 0.4725 | 0.0034 | 0.0065 | 0.0098 | 0.0066 | 0.52 |
| O a | 0.0216 | 0.8718 | 0.2102 | 0.0036 | 0.0065 | 0.0143 | 0.0081 | 0.64 |
| K a | 0.8855 | 0.2648 | 0.2680 | 0.0071 | 0.0075 | 0.0438 | 0.0195 | 1.54 |
| K a | 0.9599 | 0.5133 | 0.0713 | 0.0068 | 0.0076 | 0.1072 | 0.0405 | 3.20 |
| Ag a | 0.7070 | 0.7437 | 0.5878 | 0.0126 | 0.0158 | 0.0298 | 0.0194 | 1.53 |
| Sb a | 0.0396 | 0.2482 | 0.9247 | 0.0024 | 0.0032 | 0.0035 | 0.0030 | 0.24 |
| Sb a | 0.7066 | 0.7510 | 0.1006 | 0.0024 | 0.0033 | 0.0034 | 0.0030 | 0.24 |
| Sb a | 0.1244 | 0.5015 | 0.7741 | 0.0024 | 0.0033 | 0.0035 | 0.0031 | 0.24 |
| Sb a | 0.8737 | 0.2494 | 0.7644 | 0.0023 | 0.0030 | 0.0030 | 0.0027 | 0.22 |
| Sb a | 0.7904 | 0.4985 | 0.4326 | 0.0023 | 0.0030 | 0.0032 | 0.0028 | 0.22 |
| Sb a | 0.9566 | 0.9967 | 0.0943 | 0.0023 | 0.0030 | 0.0034 | 0.0029 | 0.23 |
| Hg a | 0.0790 | 0.1980 | 0.4080 | 0.0056 | 0.0198 | 0.0261 | 0.0172 | 1.36 |
| Hg a | 0.6373 | 0.5324 | 0.6622 | 0.0065 | 0.0167 | 0.0302 | 0.0178 | 1.41 |
| Tl a | 0.7875 | 0.0443 | 0.2993 | 0.0120 | 0.0199 | 0.0203 | 0.0174 | 1.37 |

| T (K) | Mean U of O | Mean U of K | Mean U of Ag | Mean U of Sb | Mean U of Hg | Mean U of Tl |
| --- | --- | --- | --- | --- | --- | --- |
| 0 | 0.0031 | 0.0041 | 0.0024 | 0.0008 | 0.0017 | 0.0017 |
| 100 | 0.0038 | 0.0108 | 0.0068 | 0.0012 | 0.0060 | 0.0060 |
| 200 | 0.0053 | 0.0203 | 0.0130 | 0.0020 | 0.0117 | 0.0116 |
| 300 | 0.0071 | 0.0300 | 0.0194 | 0.0029 | 0.0175 | 0.0174 |
| 400 | 0.0090 | 0.0398 | 0.0258 | 0.0039 | 0.0233 | 0.0232 |
| 600 | 0.0130 | 0.0595 | 0.0386 | 0.0057 | 0.0349 | 0.0347 |
| 900 | 0.0192 | 0.0891 | 0.0579 | 0.0085 | 0.0523 | 0.0520 |

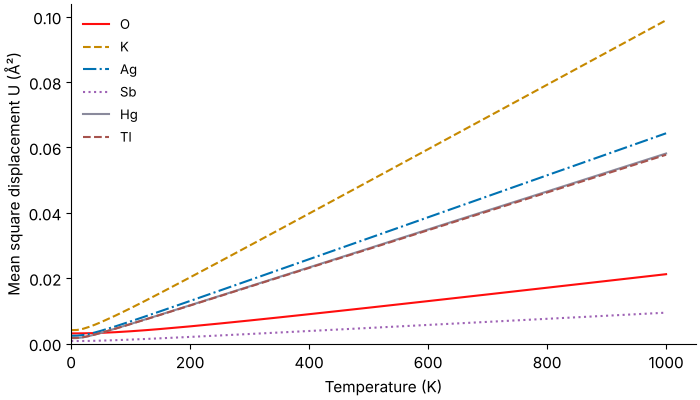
The harmonic mean square displacement along one direction in F1-3, averaged over directions and over each element's atoms. What remains at 0 K is zero-point motion.

#### The strongest X-ray line, worked through

For 6 2 0, d = 3.0145 Å, so 2θ = 29.61° and sin θ/λ = 0.1659 per Å. Each element's sum is over its atoms in the calculated cell of 60, and holds their phases and thermal factors.

| Element | f (electrons) | Sum, real part | Imaginary part |
| --- | --- | --- | --- |
| O | 6.20 | −0.126 | −0.410 |
| K | 14.76 | −0.825 | 3.596 |
| Ag | 40.21 | 0.096 | 1.893 |
| Sb | 43.05 | 0.631 | 11.902 |
| Hg | 70.89 | −2.300 | 1.823 |
| Tl | 71.59 | 0.257 | 1.611 |

Adding f times each sum gives |F| = 892.6 electrons. The line's strength is |F|² times the number of equivalent reflections, 4, times the Lorentz and polarisation factor (1 + cos²2θ)/(sin²θ·cos θ) = 27.8. Neutrons have the same form without the factor 1 + cos²2θ.

#### Lines

From 2θ = 3.1° to 70°, 244 distinct reflections reach 1% of the strongest for X-rays or for neutrons. These are the 150 strongest. Reflections that overlap are listed apart.

| h k l | d (Å) | 2θ (°) | Equivalents | X-ray F (electrons) | X-ray strength (strongest = 100) | Neutron F (fm) | Neutron strength (strongest = 100) |
| --- | --- | --- | --- | --- | --- | --- | --- |
| 2 0 0 | 11.0612 | 7.99 | 2 | 243.3 | 54.7 | 35.5 | 49.8 |
| 1 1 0 | 9.4643 | 9.34 | 4 | 146.2 | 28.8 | 22.5 | 29.3 |
| 3 1 0 | 6.0291 | 14.68 | 4 | 11.9 | 0.1 | 28.6 | 19.3 |
| 1 1 −1 | 6.0224 | 14.70 | 4 | 42.9 | 1.0 | 34.2 | 27.7 |
| 4 0 0 | 5.5306 | 16.01 | 2 | 132.1 | 3.9 | 23.3 | 5.4 |
| 1 1 1 | 5.3001 | 16.71 | 4 | 83.4 | 2.9 | 14.1 | 3.6 |
| 3 1 −1 | 5.2790 | 16.78 | 4 | 189.2 | 14.7 | 27.3 | 13.6 |
| 2 2 0 | 4.7321 | 18.74 | 4 | 116.6 | 4.4 | 14.2 | 2.9 |
| 0 2 1 | 4.1923 | 21.18 | 4 | 140.4 | 5.0 | 20.2 | 4.7 |
| 2 2 −1 | 4.1867 | 21.20 | 4 | 71.6 | 1.3 | 15.3 | 2.7 |
| 5 1 0 | 4.0756 | 21.79 | 4 | 129.1 | 4.0 | 16.7 | 3.0 |
| 5 1 −1 | 4.0641 | 21.85 | 4 | 76.1 | 1.4 | 18.4 | 3.7 |
| 2 2 1 | 3.6985 | 24.04 | 4 | 75.7 | 1.1 | 20.7 | 3.9 |
| 4 2 −1 | 3.6876 | 24.11 | 4 | 183.1 | 6.5 | 20.4 | 3.7 |
| 2 0 −2 | 3.6814 | 24.16 | 2 | 215.7 | 4.5 | 23.2 | 2.4 |
| 4 0 −2 | 3.4871 | 25.52 | 2 | 286.5 | 7.1 | 39.3 | 6.2 |
| 3 1 −2 | 3.4280 | 25.97 | 4 | 100.8 | 1.7 | 19.6 | 3.0 |
| 3 3 0 | 3.1548 | 28.27 | 4 | 161.5 | 3.6 | 28.2 | 5.3 |
| 1 3 −1 | 3.1537 | 28.28 | 4 | 286.3 | 11.4 | 41.5 | 11.4 |
| 5 1 1 | 3.1512 | 28.30 | 4 | 156.4 | 3.4 | 22.9 | 3.5 |
| 1 1 2 | 3.1486 | 28.32 | 4 | 309.3 | 13.2 | 44.2 | 12.9 |
| 7 1 −1 | 3.1381 | 28.42 | 4 | 316.7 | 13.7 | 51.0 | 17.0 |
| 5 1 −2 | 3.1354 | 28.44 | 4 | 418.9 | 24.0 | 63.5 | 26.4 |
| 1 3 1 | 3.0351 | 29.40 | 4 | 143.6 | 2.6 | 20.0 | 2.5 |
| 6 2 0 | 3.0145 | 29.61 | 4 | 892.6 | 100.0 | 128.4 | 100.0 |
| 2 2 −2 | 3.0112 | 29.64 | 4 | 799.4 | 80.0 | 119.5 | 86.5 |
| 0 2 2 | 2.9092 | 30.71 | 4 | 192.7 | 4.3 | 31.0 | 5.4 |
| 4 2 −2 | 2.9021 | 30.79 | 4 | 117.7 | 1.6 | 22.3 | 2.8 |
| 5 3 0 | 2.7403 | 32.65 | 4 | 204.9 | 4.3 | 29.8 | 4.5 |
| 3 1 2 | 2.7391 | 32.67 | 4 | 210.2 | 4.5 | 29.5 | 4.4 |
| 7 1 −2 | 2.7247 | 32.84 | 4 | 194.9 | 3.8 | 27.6 | 3.8 |
| 6 2 −2 | 2.6395 | 33.94 | 4 | 163.4 | 2.5 | 30.1 | 4.3 |
| 0 4 0 | 2.6177 | 34.23 | 2 | 649.8 | 19.4 | 28.1 | 1.8 |
| 4 0 2 | 2.6125 | 34.30 | 2 | 646.2 | 19.1 | 35.8 | 3.0 |
| 8 0 −2 | 2.5978 | 34.50 | 2 | 506.6 | 11.6 | 109.9 | 27.5 |
| 7 1 1 | 2.5175 | 35.63 | 4 | 177.2 | 2.6 | 28.4 | 3.5 |
| 3 3 −2 | 2.5151 | 35.67 | 4 | 224.8 | 4.2 | 41.3 | 7.3 |
| 9 1 −1 | 2.5086 | 35.76 | 4 | 137.2 | 1.6 | 26.1 | 2.9 |
| 2 4 −1 | 2.4506 | 36.64 | 4 | 210.0 | 3.5 | 26.5 | 2.9 |
| 8 2 0 | 2.4452 | 36.73 | 4 | 302.4 | 7.2 | 45.7 | 8.5 |
| 5 3 1 | 2.3996 | 37.45 | 4 | 220.2 | 3.7 | 82.3 | 26.6 |
| 1 3 2 | 2.3985 | 37.47 | 4 | 331.7 | 8.3 | 68.2 | 18.3 |
| 7 3 −1 | 2.3937 | 37.54 | 4 | 37.4 | 0.1 | 68.6 | 18.4 |
| 9 1 0 | 2.3930 | 37.56 | 4 | 50.0 | 0.2 | 64.9 | 16.4 |
| 5 3 −2 | 2.3925 | 37.56 | 4 | 204.2 | 3.1 | 61.3 | 14.7 |
| 3 1 −3 | 2.3894 | 37.61 | 4 | 116.7 | 1.0 | 54.2 | 11.4 |
| 2 4 1 | 2.3405 | 38.43 | 4 | 280.2 | 5.6 | 49.0 | 9.0 |
| 4 2 2 | 2.3377 | 38.48 | 4 | 274.2 | 5.3 | 46.7 | 8.2 |
| 6 0 2 | 2.2170 | 40.66 | 2 | 318.6 | 3.2 | 51.5 | 4.5 |
| 10 0 −2 | 2.2050 | 40.89 | 2 | 255.2 | 2.0 | 48.1 | 3.9 |
| 3 3 2 | 2.2020 | 40.95 | 4 | 168.6 | 1.8 | 35.4 | 4.2 |
| 4 4 1 | 2.1562 | 41.86 | 4 | 234.8 | 3.2 | 44.7 | 6.4 |
| 6 4 0 | 2.1345 | 42.31 | 4 | 143.9 | 1.2 | 103.6 | 33.9 |
| 2 4 −2 | 2.1332 | 42.34 | 4 | 197.3 | 2.2 | 107.8 | 36.6 |
| 8 2 1 | 2.1330 | 42.34 | 4 | 126.5 | 0.9 | 100.5 | 31.8 |
| 0 2 3 | 2.1308 | 42.39 | 4 | 198.5 | 2.3 | 113.1 | 40.2 |
| 10 2 −1 | 2.1268 | 42.47 | 4 | 123.8 | 0.9 | 84.5 | 22.4 |
| 6 2 −3 | 2.1246 | 42.52 | 4 | 99.2 | 0.6 | 85.4 | 22.8 |
| 7 3 1 | 2.0818 | 43.43 | 4 | 181.7 | 1.8 | 32.7 | 3.2 |
| 9 1 1 | 2.0797 | 43.48 | 4 | 135.3 | 1.0 | 28.8 | 2.5 |
| 9 3 −1 | 2.0767 | 43.55 | 4 | 227.4 | 2.8 | 39.7 | 4.7 |
| 11 1 −1 | 2.0735 | 43.62 | 4 | 156.3 | 1.3 | 31.0 | 2.9 |
| 10 2 0 | 2.0378 | 44.42 | 4 | 147.7 | 1.1 | 37.3 | 4.0 |
| 3 5 0 | 2.0145 | 44.96 | 4 | 77.0 | 0.3 | 84.5 | 20.3 |
| 1 5 −1 | 2.0142 | 44.97 | 4 | 191.6 | 1.8 | 89.2 | 22.5 |
| 7 1 2 | 2.0115 | 45.03 | 4 | 206.6 | 2.1 | 79.5 | 17.9 |
| 3 1 3 | 2.0103 | 45.06 | 4 | 81.0 | 0.3 | 91.3 | 23.6 |
| 9 3 0 | 2.0097 | 45.08 | 4 | 130.2 | 0.8 | 106.5 | 32.0 |
| 3 3 −3 | 2.0075 | 45.13 | 4 | 195.9 | 1.9 | 118.4 | 39.5 |
| 11 1 −2 | 2.0013 | 45.28 | 4 | 313.8 | 4.9 | 56.9 | 9.1 |
| 9 1 −3 | 2.0001 | 45.30 | 4 | 178.5 | 1.6 | 53.7 | 8.1 |
| 2 2 3 | 1.9900 | 45.55 | 4 | 159.3 | 1.2 | 30.4 | 2.6 |
| 1 5 1 | 1.9823 | 45.73 | 4 | 175.6 | 1.5 | 32.7 | 2.9 |
| 6 4 1 | 1.9462 | 46.63 | 4 | 129.5 | 0.8 | 33.7 | 3.0 |
| 4 4 2 | 1.8493 | 49.23 | 4 | 664.1 | 18.0 | 190.5 | 88.2 |
| 8 4 −2 | 1.8438 | 49.39 | 4 | 578.0 | 13.5 | 174.6 | 73.6 |
| 12 0 0 | 1.8435 | 49.40 | 2 | 672.2 | 9.1 | 191.1 | 44.1 |
| 4 0 −4 | 1.8407 | 49.48 | 2 | 411.8 | 3.4 | 145.6 | 25.5 |
| 5 1 −4 | 1.8060 | 50.50 | 4 | 181.9 | 1.3 | 36.5 | 3.1 |
| 4 4 −3 | 1.7839 | 51.17 | 4 | 167.6 | 1.1 | 35.7 | 2.9 |
| 5 5 1 | 1.7689 | 51.63 | 4 | 327.0 | 3.9 | 67.0 | 10.1 |
| 1 5 2 | 1.7685 | 51.64 | 4 | 200.5 | 1.5 | 48.5 | 5.3 |
| 7 3 2 | 1.7675 | 51.68 | 4 | 286.0 | 3.0 | 61.4 | 8.4 |
| 3 3 3 | 1.7667 | 51.70 | 4 | 227.1 | 1.9 | 50.3 | 5.7 |
| 7 5 −1 | 1.7665 | 51.71 | 4 | 351.8 | 4.5 | 73.3 | 12.0 |
| 5 5 −2 | 1.7660 | 51.72 | 4 | 351.8 | 4.5 | 82.6 | 15.3 |
| 11 1 1 | 1.7651 | 51.75 | 4 | 260.2 | 2.5 | 63.7 | 9.1 |
| 1 1 −4 | 1.7627 | 51.83 | 4 | 447.8 | 7.3 | 93.5 | 19.5 |
| 13 1 −1 | 1.7605 | 51.89 | 4 | 226.3 | 1.9 | 57.2 | 7.3 |
| 11 3 −2 | 1.7605 | 51.90 | 4 | 289.6 | 3.0 | 65.6 | 9.6 |
| 9 3 −3 | 1.7597 | 51.92 | 4 | 306.4 | 3.4 | 68.1 | 10.3 |
| 7 1 −4 | 1.7581 | 51.97 | 4 | 397.6 | 5.7 | 81.4 | 14.7 |
| 9 1 2 | 1.7445 | 52.41 | 4 | 227.3 | 1.8 | 40.8 | 3.6 |
| 8 4 1 | 1.7428 | 52.46 | 4 | 254.9 | 2.3 | 46.8 | 4.8 |
| 0 4 3 | 1.7416 | 52.50 | 4 | 223.6 | 1.8 | 40.8 | 3.6 |
| 10 4 −1 | 1.7394 | 52.57 | 4 | 207.9 | 1.5 | 41.1 | 3.7 |
| 12 2 0 | 1.7389 | 52.59 | 4 | 186.9 | 1.2 | 36.0 | 2.8 |
| 6 4 −3 | 1.7381 | 52.61 | 4 | 286.3 | 2.9 | 54.0 | 6.3 |
| 4 2 −4 | 1.7364 | 52.67 | 4 | 276.8 | 2.7 | 52.1 | 5.9 |
| 6 2 −4 | 1.7140 | 53.41 | 4 | 245.5 | 2.0 | 48.2 | 4.9 |
| 1 1 4 | 1.6809 | 54.55 | 4 | 207.2 | 1.4 | 40.8 | 3.4 |
| 8 2 −4 | 1.6541 | 55.51 | 4 | 140.3 | 0.6 | 39.9 | 3.2 |
| 10 0 2 | 1.6521 | 55.58 | 2 | 240.2 | 0.9 | 53.4 | 2.8 |
| 14 0 −2 | 1.6447 | 55.86 | 2 | 215.4 | 0.7 | 58.0 | 3.3 |
| 12 2 −3 | 1.6442 | 55.87 | 4 | 145.3 | 0.6 | 45.1 | 4.0 |
| 9 5 0 | 1.5941 | 57.79 | 4 | 241.0 | 1.6 | 65.7 | 8.1 |
| 11 3 1 | 1.5933 | 57.82 | 4 | 265.5 | 2.0 | 66.2 | 8.2 |
| 3 5 −3 | 1.5929 | 57.84 | 4 | 324.6 | 3.0 | 77.8 | 11.3 |
| 1 3 −4 | 1.5914 | 57.90 | 4 | 290.3 | 2.4 | 71.5 | 9.6 |
| 13 3 −1 | 1.5899 | 57.96 | 4 | 331.3 | 3.1 | 84.8 | 13.4 |
| 7 3 −4 | 1.5881 | 58.03 | 4 | 430.5 | 5.2 | 103.0 | 19.7 |
| 14 0 0 | 1.5802 | 58.35 | 2 | 293.3 | 1.2 | 60.0 | 3.3 |
| 6 6 0 | 1.5774 | 58.46 | 4 | 501.8 | 7.0 | 92.0 | 15.6 |
| 2 6 −2 | 1.5768 | 58.49 | 4 | 462.4 | 5.9 | 81.3 | 12.2 |
| 10 2 2 | 1.5756 | 58.54 | 4 | 507.2 | 7.1 | 93.4 | 16.0 |
| 9 5 −2 | 1.5754 | 58.55 | 4 | 164.1 | 0.7 | 45.9 | 3.9 |
| 2 2 4 | 1.5743 | 58.59 | 4 | 423.0 | 4.9 | 79.3 | 11.5 |
| 14 2 −2 | 1.5690 | 58.80 | 4 | 377.2 | 3.9 | 63.1 | 7.3 |
| 12 4 −1 | 1.5572 | 59.30 | 4 | 227.8 | 1.4 | 37.6 | 2.5 |
| 12 4 0 | 1.5073 | 61.47 | 4 | 502.8 | 6.2 | 53.0 | 4.8 |
| 4 4 −4 | 1.5056 | 61.54 | 4 | 345.3 | 2.9 | 29.8 | 1.5 |
| 3 7 0 | 1.4660 | 63.40 | 4 | 266.3 | 1.6 | 45.5 | 3.4 |
| 1 7 −1 | 1.4658 | 63.40 | 4 | 358.0 | 3.0 | 63.4 | 6.6 |
| 7 5 2 | 1.4649 | 63.45 | 4 | 129.4 | 0.4 | 100.9 | 16.6 |
| 3 5 3 | 1.4644 | 63.47 | 4 | 89.4 | 0.2 | 89.3 | 13.0 |
| 9 1 3 | 1.4635 | 63.52 | 4 | 220.6 | 1.1 | 39.9 | 2.6 |
| 5 1 4 | 1.4629 | 63.55 | 4 | 347.3 | 2.8 | 60.4 | 5.9 |
| 11 5 −2 | 1.4608 | 63.65 | 4 | 299.4 | 2.0 | 138.5 | 31.1 |
| 15 1 0 | 1.4604 | 63.67 | 4 | 168.0 | 0.6 | 116.4 | 21.9 |
| 9 5 −3 | 1.4603 | 63.67 | 4 | 164.7 | 0.6 | 103.5 | 17.4 |
| 5 1 −5 | 1.4582 | 63.78 | 4 | 285.2 | 1.9 | 135.4 | 29.6 |
| 13 1 −4 | 1.4551 | 63.93 | 4 | 339.4 | 2.6 | 57.9 | 5.4 |
| 16 2 −2 | 1.3966 | 66.95 | 4 | 204.4 | 0.9 | 43.5 | 2.9 |
| 16 0 0 | 1.3827 | 67.71 | 2 | 224.2 | 0.5 | 67.1 | 3.3 |
| 5 7 1 | 1.3627 | 68.84 | 4 | 156.6 | 0.5 | 73.4 | 7.8 |
| 1 7 2 | 1.3626 | 68.85 | 4 | 204.1 | 0.8 | 81.9 | 9.7 |
| 7 7 −1 | 1.3616 | 68.91 | 4 | 162.2 | 0.5 | 49.1 | 3.5 |
| 5 7 −2 | 1.3614 | 68.92 | 4 | 141.3 | 0.4 | 63.8 | 5.9 |
| 9 3 3 | 1.3611 | 68.94 | 4 | 96.8 | 0.2 | 63.7 | 5.9 |
| 11 5 1 | 1.3610 | 68.94 | 4 | 151.7 | 0.4 | 48.2 | 3.4 |
| 5 3 4 | 1.3606 | 68.97 | 4 | 288.7 | 1.6 | 96.5 | 13.5 |
| 13 1 2 | 1.3601 | 68.99 | 4 | 202.4 | 0.8 | 70.2 | 7.1 |
| 13 5 −1 | 1.3589 | 69.06 | 4 | 70.6 | 0.1 | 59.4 | 5.1 |
| 1 1 5 | 1.3586 | 69.08 | 4 | 52.4 | 0.1 | 46.4 | 3.1 |
| 15 3 0 | 1.3585 | 69.08 | 4 | 34.4 | 0.0 | 43.5 | 2.7 |
| 2 6 3 | 1.3554 | 69.27 | 4 | 226.8 | 1.0 | 46.5 | 3.1 |
| 17 1 −2 | 1.3549 | 69.30 | 4 | 272.3 | 1.4 | 98.8 | 14.0 |
| 15 3 −3 | 1.3547 | 69.31 | 4 | 156.9 | 0.5 | 80.0 | 9.2 |
| 13 3 −4 | 1.3542 | 69.34 | 4 | 369.9 | 2.6 | 116.9 | 19.7 |
| 11 1 −5 | 1.3534 | 69.38 | 4 | 213.8 | 0.9 | 89.8 | 11.6 |

### Limits

As a test, six supercells were drawn from the harmonic phonons' own distribution of displacements, with zero-point motion. This is the rms force that the harmonic constants miss in them, as a share of the whole, at the first of 100, 300 and 600 K where it passes 40%. The test's supercell is smaller than the phonons', and has harmonic constants of its own. A large share need not shift an element's mean frequency much.

| T (K) | All atoms of F1-3 | O | K | Ag | Sb | Hg | Tl |
| --- | --- | --- | --- | --- | --- | --- | --- |
| 300 | 21% | 18% | 29% | 43% | 21% | 52% | 42% |

Texture, absorption, anomalous scattering and diffuse scattering are left out. Neutrons are strongly absorbed by natural Hg, and that absorption is left out. For Hg in F1-3 52% of the rms force isn't harmonic at 300 K, so that element's motion is rough from there. No separate long-range electric term is added to the phonons, so the splitting of longitudinal from transverse optical modes is missing at Γ and rough near it.

The expansion behind the warm cell proved to hang on the size of the strains used to find it, so that cell and its lines' angles are rough.

## Optical properties of K2TlAgHg2Sb6O18 in polymorph F1-3

It is one ordered structure, in space group Cc.

#### Set-up

The cell has 60 atoms, and these vectors in Å, which fix the axes x, y and z and all fractional coordinates: a₁ = (7.3441, -0.0014, -0.0017); a₂ = (0.0035, 10.4386, 0.0009); a₃ = (3.6067, 5.2177, 11.0396). The ground state is that of r²SCAN+rVV10 in VASP, at 600 eV on a 3×2×2 mesh, with 580 valence electrons.

```
       N       E                     dE             d eps       ncg     rms          rms(c)
DAV:   1    -0.969566567414E+03   -0.96957E+03   -0.21340E+01 10504   0.441E+01    0.736E+00
DAV:   2    -0.969052102372E+03    0.51447E+00   -0.31084E+00 10040   0.220E+01    0.335E+00
DAV:   3    -0.969023466840E+03    0.28636E-01   -0.85295E-01 10944   0.940E+00    0.155E+00
DAV:   4    -0.969044968132E+03   -0.21501E-01   -0.27156E-01 10328   0.427E+00    0.101E+00
DAV:   5    -0.969054405150E+03   -0.94370E-02   -0.88389E-02 10904   0.240E+00    0.700E-01
DAV:   6    -0.969051921130E+03    0.24840E-02   -0.25313E-02  9776   0.169E+00    0.377E-01
DAV:   7    -0.969051745147E+03    0.17598E-03   -0.65907E-03 10632   0.610E-01    0.757E-02
DAV:   8    -0.969051986379E+03   -0.24123E-03   -0.25684E-03  9824   0.412E-01    0.873E-02
DAV:   9    -0.969052028199E+03   -0.41820E-04   -0.71099E-04  8040   0.165E-01    0.674E-02
DAV:  10    -0.969052071274E+03   -0.43075E-04   -0.33349E-04  6816   0.216E-01    0.546E-02
DAV:  11    -0.969052034518E+03    0.36755E-04   -0.10665E-04  5872   0.115E-01    0.363E-02
DAV:  12    -0.969052018220E+03    0.16298E-04   -0.48182E-05  4840   0.842E-02
   1 F= -.96905202E+03 E0= -.96905202E+03  d E =-.247110E-76
```

Its density was then held while many empty bands were found on other meshes. ε₂ is the sum of the squared dipoles of all the vertical transitions at each energy, broadened by Gaussians of 0.1 eV, since tetrahedra need too much memory in so large a cell. This treats electrons and holes as independent, so it has no excitons, no local fields and no transitions that need a phonon. These are the optical run's main settings.

```
ENCUT = 600
NBANDS = 530
ISMEAR = 0
SIGMA = 0.1
METAGGA = R2SCAN
LUSE_VDW = True
BPARAM = 11.95
CPARAM = 0.0093
ICHARG = 11
LOPTICS = True
OMEGAMAX = 120
NEDOS = 12001
CSHIFT = 1e-06
```

#### Convergence

Both meshes are moved off Γ by half a step, along each axis that has more than one point. A point that lies right on a light band's edge gives that edge too much weight, and here the edge is at Γ.

On the 2×2×1 mesh VASP's real part begins with the static tensor:

```
  frequency dependent      REAL DIELECTRIC FUNCTION (independent particle, no local field effects) density-density
     E(ev)        X           Y           Z
    0.000000    4.393686    4.544804    4.322766
```

On the 3×3×2 mesh VASP's real part begins with the static tensor:

```
  frequency dependent      REAL DIELECTRIC FUNCTION (independent particle, no local field effects) density-density
     E(ev)        X           Y           Z
    0.000000    4.377259    4.551739    4.366611
```

| Mesh | Distinct points | Bands | Complete to (eV) | Least direct gap (eV) | ε₁(0) along x | Along y | Along z | Mean |
| --- | --- | --- | --- | --- | --- | --- | --- | --- |
| 2×2×1 | 2 | 544 | 24.65 | 2.223 | 4.393 | 4.544 | 4.322 | 4.420 |
| 3×3×2 | 9 | 544 | 24.6 | 2.041 | 4.377 | 4.551 | 4.366 | 4.431 |

A run is complete up to its top band's lowest level, measured from the valence top. VASP rounds the number of bands up to suit its processors, so two meshes can have unlike numbers. The finer mesh is the one used from here on. As a check, the static limit was also summed directly from the dipoles at the mesh's points, as ε = 1 + (8π e²/V) Σ w r²/ΔE, where r² is the squared dipole as a mean over x, y and z, with e² = 14.400 eV Å, V = 846.35 Å³ and w each point's weight with its spins. That gives 4.431, against 4.432 from VASP. Up to 22 eV, where both runs are complete, this sum is 4.263 on the coarser mesh and 4.274 on the finer. The table shows how this sum and the oscillator strengths build up with the transitions' energy.

| Up to (eV) | ε₁(0) so far | Electrons' worth of strength |
| --- | --- | --- |
| 3 | 1.331 | 1.39 |
| 4 | 1.569 | 3.23 |
| 5 | 1.945 | 7.94 |
| 6 | 2.248 | 13.56 |
| 7 | 2.544 | 21.23 |
| 8 | 2.783 | 29.51 |
| 9 | 3.035 | 40.73 |
| 10 | 3.300 | 55.34 |
| 12 | 3.624 | 78.99 |
| 14 | 3.830 | 100.21 |
| 16 | 3.978 | 120.55 |
| 18 | 4.106 | 143.16 |
| 20 | 4.204 | 164.77 |
| 22 | 4.274 | 183.68 |
| 24 | 4.336 | 203.57 |
| 26 | 4.374 | 218.04 |
| 28 | 4.391 | 225.73 |
| 30 | 4.400 | 230.56 |
| all | 4.431 | 265.30 |

A complete set of bands would give about the cell's 580 electrons, so 315 are missing, all in transitions above 24.6 eV. One electron's strength at the energy ΔE adds (4π e² ħ²/mV)/ΔE² = 1.63 eV²/ΔE² to the static permittivity. So the permittivity here is too low, by at most 315 × 1.63/24.6² = 0.85, and by less as far as those transitions lie higher.

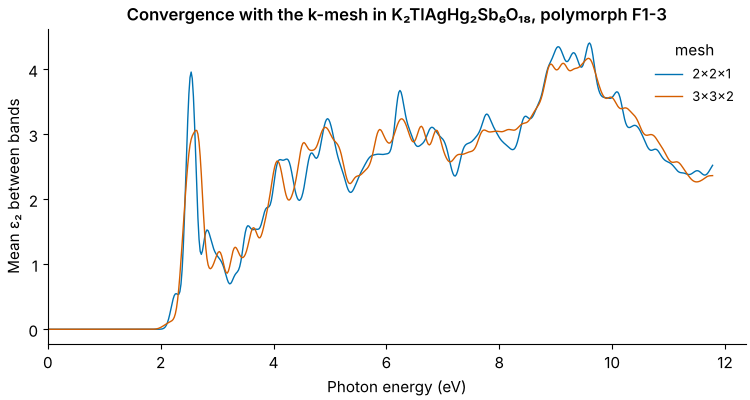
The mean ε₂ of transitions between bands on each k-mesh, as calculated, with no shift and no further smoothing.

#### The gap

The band edges were sought on the finer mesh and in a further run at the held density, at Γ and at the band edges' own points. These are VASP's levels in eV round the gap, where the edges and the least direct gap lie.

```
 k-point     2 :       0.2500    0.0000    0.0000
  band No.  band energies     occupation
    289       3.8236      2.00000
    290       4.1665      2.00000
    291       6.2958      0.00000
    292       6.7811      0.00000
 k-point     3 :       0.0000    0.0000    0.0000
  band No.  band energies     occupation
    289       3.6891      2.00000
    290       4.1655      2.00000
    291       5.9499      0.00000
    292       6.7364      0.00000
```

So r²SCAN+rVV10 has the valence top at (0.25, 0, 0) and the conduction bottom at Γ, and its gap is 5.9499 − 4.1665 = 1.783 eV. The least direct gap is 1.784 eV, at Γ.

A semilocal functional tends to make gaps too narrow, so the levels were calculated again in the hybrid HSE06. A gap needs fewer k-points than a spectrum does. It was run at 500 eV on a 2×2×1 mesh, with the band edges' own points added at no weight where the mesh lacks them. r²SCAN was run first with the same settings and no rVV10, to give the starting orbitals and a gap to compare with.

```
 k-point     5 :       0.2500    0.0000    0.0000
  band No.  band energies     occupation
    289       3.8432      2.00000
    290       4.1815      2.00000
    291       6.3243      0.00000
    292       6.8132      0.00000
 k-point     1 :       0.0000    0.0000    0.0000
  band No.  band energies     occupation
    289       3.7066      2.00000
    290       4.1801      2.00000
    291       5.9774      0.00000
    292       6.7781      0.00000
```

Its gap is 5.9774 − 4.1815 = 1.796 eV, and its least direct gap among these few points 1.797 eV. The hybrid then took these settings and cycles.

```
ENCUT = 500
NBANDS = 304
GGA = PE
LHFCALC = True
HFSCREEN = 0.20787
PRECFOCK = Fast
```

```
       N       E                     dE             d eps       ncg     rms          rms(c)
DAV:   1    -0.407138136780E+03   -0.40714E+03   -0.77141E+00  5264   0.156E+01    0.167E+00
DAV:   2    -0.407272555059E+03   -0.13442E+00   -0.10598E+00  5936   0.733E+00    0.218E+00
DAV:   3    -0.407283480861E+03   -0.10926E-01   -0.17248E-01  5456   0.262E+00    0.175E+00
DAV:   4    -0.407285845016E+03   -0.23642E-02   -0.62120E-02  4704   0.163E+00    0.144E+00
DAV:   5    -0.407287252105E+03   -0.14071E-02   -0.25797E-02  4096   0.952E-01    0.103E+00
DAV:   6    -0.407287329584E+03   -0.77479E-04   -0.82493E-03  3184   0.793E-01    0.792E-01
DAV:   7    -0.407286919926E+03    0.40966E-03   -0.16979E-03  1760   0.538E-01
   1 F= -.40728692E+03 E0= -.40728692E+03  d E =-.183798-113
```

These are its levels at every point that was run.

```
 k-point     1 :       0.0000    0.0000    0.0000
  band No.  band energies     occupation
    289       3.2155      2.00000
    290       3.7333      2.00000
    291       6.1399      0.00000
    292       7.0991      0.00000
 k-point     2 :       0.5000    0.0000    0.0000
  band No.  band energies     occupation
    289       3.6093      2.00000
    290       3.6100      2.00000
    291       7.0833      0.00000
    292       7.0855      0.00000
 k-point     3 :       0.0000    0.5000    0.0000
  band No.  band energies     occupation
    289       3.4538      2.00000
    290       3.4581      2.00000
    291       6.5870      0.00000
    292       6.9129      0.00000
 k-point     4 :       0.5000    0.5000    0.0000
  band No.  band energies     occupation
    289       3.6398      2.00000
    290       3.6774      2.00000
    291       6.9071      0.00000
    292       7.0227      0.00000
 k-point     5 :       0.2500    0.0000    0.0000
  band No.  band energies     occupation
    289       3.3522      2.00000
    290       3.7285      2.00000
    291       6.5245      0.00000
    292       7.1318      0.00000
```

The valence top lies at Γ and the conduction bottom at Γ, so the gap is 6.1399 − 3.7333 = 2.407 eV. Among these points the least direct gap is 2.407 eV, at Γ. At the same settings the hybrid thus changes the gap by +0.611 eV. Those settings, with no rVV10, a lower cutoff and fewer points, take the gap from r²SCAN+rVV10's 1.783 to 1.796 eV, which no error bar here covers. Against the gap of the spectrum's own bands, HSE06's lies 2.4066 − 1.7834 = 0.6232 eV higher. Moving all their empty levels up by that puts their least direct gap at 1.784 + 0.623 = 2.41 eV.

For an error bar both were run again on a 2×1×1 mesh. First r²SCAN, then HSE06:

```
 k-point     3 :       0.2500    0.0000    0.0000
  band No.  band energies     occupation
    289       3.8386      2.00000
    290       4.1758      2.00000
    291       6.3243      0.00000
    292       6.8071      0.00000
 k-point     1 :       0.0000    0.0000    0.0000
  band No.  band energies     occupation
    289       3.7019      2.00000
    290       4.1736      2.00000
    291       5.9779      0.00000
    292       6.7732      0.00000
```

```
 k-point     1 :       0.0000    0.0000    0.0000
  band No.  band energies     occupation
    289       3.2091      2.00000
    290       3.7252      2.00000
    291       6.1484      0.00000
    292       7.0985      0.00000
```

Here the gaps are 5.9779 − 4.1758 = 1.802 eV and 6.1484 − 3.7252 = 2.423 eV, so the hybrid's change is +0.621 eV. HSE06's gaps on the two meshes differ by |2.4066 − 2.4232| = 0.0166 eV.

Heavy atoms' orbitals make up part of the band edges, so r²SCAN was also run with spinors and spin–orbit coupling, self-consistently on a 2×2×1 mesh with the band edges' own points added. Without the coupling it gave edges that are already printed above. These are the edges with it, where each level holds one electron.

```
 k-point     5 :       0.2500    0.0000    0.0000
  band No.  band energies     occupation
    577       3.8497      1.00000
    578       3.8525      1.00000
    579       4.1838      1.00000
    580       4.1920      1.00000
    581       6.3177      0.00000
    582       6.3188      0.00000
    583       6.7882      0.00000
    584       6.8038      0.00000
 k-point     1 :       0.0000    0.0000    0.0000
  band No.  band energies     occupation
    577       3.7486      1.00000
    578       3.7486      1.00000
    579       4.1868      1.00000
    580       4.1868      1.00000
    581       5.9737      0.00000
    582       5.9737      0.00000
    583       6.7615      0.00000
    584       6.7615      0.00000
```

The gap goes from 5.9774 − 4.1815 = 1.796 eV to 5.9737 − 4.1920 = 1.782 eV, a change of -0.014 eV. Added to HSE06's gap, that gives 2.39 eV. The spectrum below leaves the coupling out.

#### Which transitions are allowed

A transition's oscillator strength along an axis is f = ΔE |r|² / (ħ²/2m), with r the dipole between its two states, read from VASP's file WAVEDER. It is added up over degenerate levels, for one spin. ħ²/2m is 3.810 eV Å². Here and below, physical constants are CODATA's. V1 is the highest filled band and C1 the lowest empty one. Here a transition counts as allowed if f reaches 0.05 along some axis, as forbidden if it stays under 0.001, and as weak in between. These are the lowest at the points of the further run, among those from at most the 11 highest filled bands to at most the 7 lowest empty ones, with r²SCAN+rVV10's own energies.

At (0.167, 0.167, 0.25):

| ΔE (eV) | From | To | r² along x, y, z (Å²) | f along x | f along y | f along z | Kind |
| --- | --- | --- | --- | --- | --- | --- | --- |
| 2.041 | V1 (O p 41%, Ag d 22% and Hg s 16%) | C1 (Sb s 43%, O p 29% and O s 14%) | 0.0196, 0.0338, 0.0028 | 0.0105 | 0.0181 | 0.0015 | weak |
| 2.429 | V2 (O p 53%, Hg s 16% and Ag d 11%) | C1 (Sb s 43%, O p 29% and O s 14%) | 0.1805, 0.1408, 0.0082 | 0.1151 | 0.0897 | 0.0052 | allowed |
| 2.565 | V3 (O p 48% and Ag d 45%) | C1 (Sb s 43%, O p 29% and O s 14%) | 0.0026, 0.0141, 0.0007 | 0.0018 | 0.0095 | 0.0004 | weak |
| 2.580 | V1 (O p 41%, Ag d 22% and Hg s 16%) | C2 (Hg s 41% and O p 30%) | 0.2819, 0.4565, 0.0101 | 0.1910 | 0.3092 | 0.0069 | allowed |
| 2.614 | V4 (O p 49% and Ag d 47%) | C1 (Sb s 43%, O p 29% and O s 14%) | 0.0109, 0.0143, 0.0146 | 0.0075 | 0.0098 | 0.0100 | weak |
| 2.636 | V5 (O p 54% and Ag d 42%) | C1 (Sb s 43%, O p 29% and O s 14%) | 0.0033, 0.0034, 0.0038 | 0.0023 | 0.0024 | 0.0027 | weak |
| 2.680 | V6 (O p 49% and Ag d 46%) | C1 (Sb s 43%, O p 29% and O s 14%) | 0.0013, 0.0342, 0.0016 | 0.0009 | 0.0240 | 0.0011 | weak |
| 2.684 | V1 (O p 41%, Ag d 22% and Hg s 16%) | C3 (Hg s 46% and O p 30%) | 0.4103, 0.0749, 0.1193 | 0.2891 | 0.0528 | 0.0841 | allowed |
| 2.842 | V7 (O p 53%, Ag d 19% and Tl s 18%) | C1 (Sb s 43%, O p 29% and O s 14%) | 0.1004, 0.0349, 0.0203 | 0.0749 | 0.0261 | 0.0151 | allowed |
| 2.917 | V8 (O p 86%) | C1 (Sb s 43%, O p 29% and O s 14%) | 0.0189, 0.0134, 0.0038 | 0.0144 | 0.0103 | 0.0029 | weak |
| 2.946 | V9 (O p 91%) | C1 (Sb s 43%, O p 29% and O s 14%) | 0.0214, 0.0144, 0.0006 | 0.0165 | 0.0111 | 0.0005 | weak |
| 2.968 | V2 (O p 53%, Hg s 16% and Ag d 11%) | C2 (Hg s 41% and O p 30%) | 0.0504, 0.0338, 0.2075 | 0.0393 | 0.0263 | 0.1617 | allowed |

At (0.25, 0, 0):

| ΔE (eV) | From | To | r² along x, y, z (Å²) | f along x | f along y | f along z | Kind |
| --- | --- | --- | --- | --- | --- | --- | --- |
| 2.129 | V1 (O p 42%, Ag d 21% and Hg s 16%) | C1 (Sb s 40%, O p 30% and O s 14%) | 0.0000, 0.0584, 0.0000 | 0.0000 | 0.0326 | 0.0000 | weak |
| 2.472 | V2 (O p 53%, Hg s 17% and Ag d 11%) | C1 (Sb s 40%, O p 30% and O s 14%) | 0.4184, 0.0000, 0.1528 | 0.2715 | 0.0000 | 0.0992 | allowed |
| 2.615 | V1 (O p 42%, Ag d 21% and Hg s 16%) | C2 (Hg s 48% and O p 31%) | 0.8641, 0.0001, 0.0693 | 0.5930 | 0.0001 | 0.0475 | allowed |
| 2.701 | V3 (O p 54% and Ag d 41%) | C1 (Sb s 40%, O p 30% and O s 14%) | 0.0000, 0.0021, 0.0000 | 0.0000 | 0.0015 | 0.0000 | weak |
| 2.716 | V1 (O p 42%, Ag d 21% and Hg s 16%) | C3 (Hg s 39% and O p 31%) | 0.0002, 0.4087, 0.0000 | 0.0001 | 0.2914 | 0.0000 | allowed |
| 2.747 | V4+5 (O p 49% and Ag d 44%) | C1 (Sb s 40%, O p 30% and O s 14%) | 0.0015, 0.0016, 0.0085 | 0.0011 | 0.0011 | 0.0061 | weak |
| 2.815 | V6 (O p 51% and Ag d 43%) | C1 (Sb s 40%, O p 30% and O s 14%) | 0.0250, 0.0000, 0.0273 | 0.0185 | 0.0000 | 0.0202 | weak |
| 2.957 | V7 (O p 59%, Tl s 17% and Ag d 16%) | C1 (Sb s 40%, O p 30% and O s 14%) | 0.2203, 0.0000, 0.0734 | 0.1710 | 0.0000 | 0.0569 | allowed |
| 2.958 | V2 (O p 53%, Hg s 17% and Ag d 11%) | C2 (Hg s 48% and O p 31%) | 0.0000, 0.1854, 0.0001 | 0.0000 | 0.1439 | 0.0001 | allowed |
| 3.017 | V8 (O p 81%) | C1 (Sb s 40%, O p 30% and O s 14%) | 0.0000, 0.0032, 0.0000 | 0.0000 | 0.0025 | 0.0000 | weak |
| 3.059 | V2 (O p 53%, Hg s 17% and Ag d 11%) | C3 (Hg s 39% and O p 31%) | 0.0122, 0.0000, 0.2972 | 0.0098 | 0.0000 | 0.2386 | allowed |
| 3.063 | V9 (O p 64%, Tl s 13% and Ag d 11%) | C1 (Sb s 40%, O p 30% and O s 14%) | 0.0000, 0.0147, 0.0000 | 0.0000 | 0.0118 | 0.0000 | weak |

At Γ:

| ΔE (eV) | From | To | r² along x, y, z (Å²) | f along x | f along y | f along z | Kind |
| --- | --- | --- | --- | --- | --- | --- | --- |
| 1.784 | V1 (O p 39%, Ag d 22%, Hg s 15% and Tl s 11%) | C1 (Sb s 46%, O p 28% and O s 13%) | 0.0000, 0.0309, 0.0000 | 0.0000 | 0.0144 | 0.0000 | weak |
| 2.261 | V2 (Ag d 49% and O p 48%) | C1 (Sb s 46%, O p 28% and O s 13%) | 0.0000, 0.0009, 0.0000 | 0.0000 | 0.0005 | 0.0000 | forbidden |
| 2.263 | V3 (O p 57% and Hg s 14%) | C1 (Sb s 46%, O p 28% and O s 13%) | 0.0020, 0.0000, 0.0022 | 0.0012 | 0.0000 | 0.0013 | weak |
| 2.330 | V4 (O p 50% and Ag d 47%) | C1 (Sb s 46%, O p 28% and O s 13%) | 0.0018, 0.0000, 0.0008 | 0.0011 | 0.0000 | 0.0005 | weak |
| 2.407 | V5 (O p 55% and Ag d 41%) | C1 (Sb s 46%, O p 28% and O s 13%) | 0.0000, 0.0006, 0.0000 | 0.0000 | 0.0004 | 0.0000 | forbidden |
| 2.443 | V6 (Ag d 48% and O p 47%) | C1 (Sb s 46%, O p 28% and O s 13%) | 0.0007, 0.0000, 0.0002 | 0.0004 | 0.0000 | 0.0002 | forbidden |
| 2.571 | V1 (O p 39%, Ag d 22%, Hg s 15% and Tl s 11%) | C2 (Hg s 43% and O p 29%) | 0.0001, 0.5091, 0.0000 | 0.0001 | 0.3436 | 0.0000 | allowed |
| 2.678 | V1 (O p 39%, Ag d 22%, Hg s 15% and Tl s 11%) | C3 (Hg s 51% and O p 30%) | 0.6293, 0.0001, 0.0918 | 0.4423 | 0.0001 | 0.0645 | allowed |
| 2.687 | V7+8 (O p 83%) | C1 (Sb s 46%, O p 28% and O s 13%) | 0.0002, 0.0000, 0.0015 | 0.0001 | 0.0000 | 0.0011 | weak |
| 2.722 | V9 (O p 93%) | C1 (Sb s 46%, O p 28% and O s 13%) | 0.0008, 0.0000, 0.0002 | 0.0006 | 0.0000 | 0.0001 | forbidden |
| 2.762 | V10 (O p 88%) | C1 (Sb s 46%, O p 28% and O s 13%) | 0.0000, 0.0016, 0.0000 | 0.0000 | 0.0012 | 0.0000 | weak |
| 2.849 | V11 (O p 40%, Ag d 32% and Tl s 14%) | C1 (Sb s 46%, O p 28% and O s 13%) | 0.0134, 0.0000, 0.0089 | 0.0100 | 0.0000 | 0.0066 | weak |

The lowest transition, at Γ, goes from O p 39%, Ag d 22%, Hg s 15% and Tl s 11% to Sb s 46%, O p 28% and O s 13%. It is weak, with f = 0.014 along y. The lowest allowed one at the points listed lies 0.645 eV higher, at (0.167, 0.167, 0.25).

#### The spectrum

These are rows of VASP's imaginary part, every 0.1 eV and then every 0.5, on the 3×3×2 mesh, from just under the gap, before any shift.

```
  frequency dependent IMAGINARY DIELECTRIC FUNCTION (independent particle, no local field effects) density-density
     E(ev)      X         Y         Z
    1.500000    0.000000    0.000000    0.000000
    1.600000    0.000000    0.000000    0.000000
    1.700000    0.000000    0.000000    0.000000
    1.800000    0.000051    0.000104    0.000007
    1.900000    0.002436    0.006236    0.000340
    2.000000    0.019259    0.067451    0.002513
    2.100000    0.050378    0.181064    0.005345
    2.200000    0.074281    0.282225    0.025439
    2.300000    0.290641    0.684930    0.301615
    2.400000    1.468356    2.087219    1.111091
    2.500000    3.073093    3.450244    1.807361
    2.600000    4.117795    3.676324    1.484042
    2.700000    3.796495    2.758772    1.281124
    2.800000    1.590094    1.172788    0.900501
    2.900000    0.703543    0.836212    1.353857
    3.000000    0.589523    1.332735    1.624316
    3.100000    0.580757    1.523083    1.046238
    3.200000    0.819780    1.161958    0.638885
    3.300000    1.191186    1.627533    0.874657
    3.400000    1.095432    1.423777    0.985000
    3.500000    1.016482    1.339500    1.095799
    3.600000    1.370062    1.587281    1.511927
    3.700000    1.462516    1.470916    1.491034
    3.800000    1.644093    1.215741    1.614080
    3.900000    1.972769    1.619890    2.083616
    4.000000    2.559415    1.993638    2.666039
    4.100000    2.791545    2.133168    2.720973
    4.200000    2.273343    2.013569    2.150765
    4.300000    1.997548    1.859597    2.149174
    4.400000    2.097722    2.252273    2.637833
    4.500000    2.419934    2.920687    3.108013
    4.600000    2.778686    2.922491    2.684858
    4.700000    2.879569    2.920286    2.516725
    4.800000    2.720335    3.406997    2.613528
    4.900000    2.623708    3.848810    2.843372
    5.000000    2.333119    3.618925    3.016192
    5.100000    2.305189    3.384790    2.924762
    5.200000    2.404666    3.053478    2.650262
    5.300000    2.065499    2.504201    2.391544
    5.400000    1.746038    2.653845    2.403538
    5.500000    1.737895    2.798799    2.570261
    5.600000    1.951241    2.778776    2.596832
    5.700000    2.081466    2.697567    2.842461
    5.800000    2.306375    2.853790    3.441972
    5.900000    2.638105    2.965806    3.575422
    6.000000    2.669656    2.781083    3.259778
    6.100000    2.572025    2.664648    3.508229
    6.200000    2.642200    2.730872    4.033923
    6.300000    2.824711    2.803478    4.080425
    6.400000    2.791175    2.877772    3.399530
    6.500000    2.681479    2.988154    3.006358
    6.600000    2.973641    3.242219    3.124695
    6.700000    2.946329    2.963024    2.959062
    6.800000    2.808192    2.980761    2.890955
    6.900000    2.843554    3.296802    3.042108
    7.000000    2.575855    3.001646    2.749552
    7.100000    2.363154    2.871459    2.504408
    7.200000    2.503566    2.808316    2.578996
    7.300000    2.704508    2.703048    2.688590
    7.400000    2.840705    2.712349    2.589972
    7.500000    3.039799    2.664019    2.493345
    7.600000    3.033425    2.747894    2.768927
    7.700000    2.958797    3.082587    3.117561
    7.800000    2.809325    3.223954    3.076263
    7.900000    2.778878    3.308050    3.060013
    8.000000    2.900736    3.176521    3.088155
    8.100000    3.225530    3.027561    2.908168
    8.200000    3.444105    3.025442    2.746482
    8.300000    3.316902    2.933144    2.975091
    8.400000    3.376706    2.927305    3.171659
    8.500000    3.421439    3.100978    3.053144
    8.600000    3.375562    3.426066    3.127670
    8.700000    3.376619    3.538126    3.466311
    8.800000    3.768963    3.710455    3.819744
    8.900000    4.163197    4.249716    3.831161
    9.000000    4.112799    4.059493    3.823659
    9.100000    4.131701    3.782192    4.305580
    9.200000    3.922469    3.774771    4.372162
    9.300000    3.793444    4.058606    4.112652
    9.400000    3.735918    4.235753    4.099863
    9.500000    3.818561    4.275180    4.284799
    9.600000    4.162571    4.296764    4.018754
    9.700000    4.119763    4.002850    3.774951
    9.800000    3.692190    3.711761    3.603030
    9.900000    3.584187    3.622377    3.465092
   10.000000    3.635963    3.546961    3.514475
   10.100000    3.568021    3.320195    3.414785
   10.200000    3.586933    3.277123    3.354524
   10.300000    3.524348    3.250882    3.357832
   10.400000    3.333583    3.181274    3.316272
   10.500000    3.074827    3.005021    3.243769
   10.600000    2.903713    2.899405    3.162688
   10.700000    2.889537    2.935800    3.150733
   10.800000    2.780643    2.978305    2.986405
   10.900000    2.687729    2.871332    2.767558
   11.000000    2.522122    2.706489    2.633420
   11.100000    2.521833    2.643638    2.574277
   11.200000    2.420086    2.677994    2.539966
   11.300000    2.247814    2.589166    2.433452
   11.400000    2.181896    2.413140    2.332434
   11.500000    2.192384    2.318106    2.326703
   11.600000    2.199736    2.386609    2.334041
   11.700000    2.284903    2.381493    2.389363
   12.000000    2.416755    2.334885    2.431326
   12.500000    2.370707    2.183587    2.367751
   13.000000    2.004439    2.027800    1.977049
   13.500000    1.928353    1.830713    2.011324
   14.000000    1.906424    1.785644    1.908218
   14.500000    1.787952    1.734487    1.738210
   15.000000    1.683259    1.746149    1.685058
   15.500000    1.709014    1.697808    1.730777
   16.000000    1.782795    1.791744    1.758984
   16.500000    1.801554    1.887975    1.785533
   17.000000    1.715953    1.661332    1.691076
   17.500000    1.707257    1.591477    1.523519
   18.000000    1.599247    1.433914    1.398516
   18.500000    1.617987    1.525938    1.503779
   19.000000    1.371769    1.450906    1.457352
   19.500000    1.408350    1.342576    1.331034
   20.000000    1.347166    1.313125    1.307668
   20.500000    1.238075    1.163548    1.266074
   21.000000    1.155009    1.079969    1.102591
   21.500000    1.055327    1.098789    1.101314
   22.000000    0.969811    0.980721    1.003139
   22.500000    1.019071    1.017114    0.958393
   23.000000    1.129700    1.207028    1.291804
   23.500000    1.131124    1.117826    1.147202
   24.000000    1.051955    1.151148    1.137766
```

Every transition under 30 eV was moved up by the 0.623 eV that brings the gap to HSE06's, with its dipole kept, and ε₁ was found again. That takes the mean static permittivity from 4.43 to 4.13, with principal values from 3.90 to 4.26.

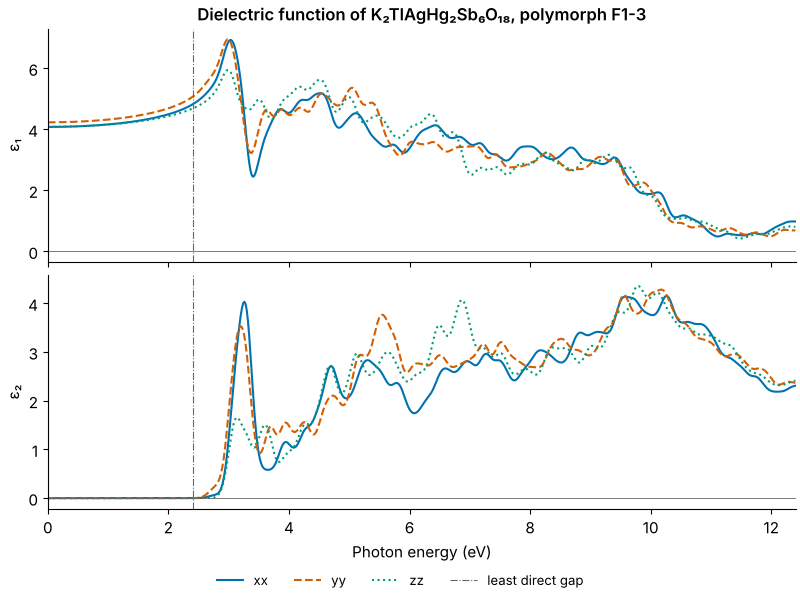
The real (top) and imaginary (bottom) diagonal parts of the dielectric tensor from independent transitions in r²SCAN+rVV10, moved up by 0.62 eV to HSE06's gap, smoothed by 0.05 eV.

The table gives the tensor that results, in the axes above, each value as a mean over 0.02 eV. The complex index is n + ik = √ε, the absorption coefficient is α = 4πk/λ, and the reflectance face on is |(√ε − 1)/(√ε + 1)|². In the table n, k and α are those of the mean of the tensor's diagonal, and R is the mean over its three principal polarisations.

| Energy (eV) | ε₁ xx | ε₁ yy | ε₁ zz | ε₁ xy | ε₁ xz | ε₁ yz | ε₂ xx | ε₂ yy | ε₂ zz | ε₂ xy | ε₂ xz | ε₂ yz | n | k | α (1/µm) | R (%) |
| --- | --- | --- | --- | --- | --- | --- | --- | --- | --- | --- | --- | --- | --- | --- | --- | --- |
| 0.0 | 4.08 | 4.23 | 4.08 | 0.00 | -0.18 | 0.00 | 0.00 | 0.00 | 0.00 | 0.00 | 0.00 | 0.00 | 2.033 | 0.000 | 0.00 | 11.6 |
| 0.5 | 4.10 | 4.25 | 4.10 | 0.00 | -0.18 | 0.00 | 0.00 | 0.00 | 0.00 | 0.00 | 0.00 | 0.00 | 2.037 | 0.000 | 0.00 | 11.7 |
| 1.0 | 4.16 | 4.32 | 4.16 | 0.00 | -0.19 | 0.00 | 0.00 | 0.00 | 0.00 | 0.00 | 0.00 | 0.00 | 2.052 | 0.000 | 0.00 | 11.9 |
| 1.5 | 4.28 | 4.45 | 4.26 | 0.00 | -0.22 | 0.00 | 0.00 | 0.00 | 0.00 | 0.00 | 0.00 | 0.00 | 2.081 | 0.000 | 0.00 | 12.3 |
| 1.6 | 4.31 | 4.49 | 4.29 | 0.00 | -0.23 | 0.00 | 0.00 | 0.00 | 0.00 | 0.00 | 0.00 | 0.00 | 2.089 | 0.000 | 0.00 | 12.4 |
| 1.7 | 4.35 | 4.53 | 4.32 | 0.00 | -0.23 | 0.00 | 0.00 | 0.00 | 0.00 | 0.00 | 0.00 | 0.00 | 2.097 | 0.000 | 0.00 | 12.5 |
| 1.8 | 4.39 | 4.58 | 4.35 | 0.00 | -0.24 | 0.00 | 0.00 | 0.00 | 0.00 | 0.00 | 0.00 | 0.00 | 2.107 | 0.000 | 0.00 | 12.7 |
| 1.9 | 4.44 | 4.63 | 4.39 | 0.00 | -0.25 | 0.00 | 0.00 | 0.00 | 0.00 | 0.00 | 0.00 | 0.00 | 2.118 | 0.000 | 0.00 | 12.8 |
| 2.0 | 4.49 | 4.69 | 4.43 | 0.00 | -0.27 | 0.00 | 0.00 | 0.00 | 0.00 | 0.00 | 0.00 | 0.00 | 2.130 | 0.000 | 0.00 | 13.0 |
| 2.1 | 4.55 | 4.76 | 4.48 | 0.00 | -0.28 | 0.00 | 0.00 | 0.00 | 0.00 | 0.00 | 0.00 | 0.00 | 2.144 | 0.000 | 0.00 | 13.2 |
| 2.2 | 4.63 | 4.84 | 4.54 | 0.00 | -0.30 | 0.00 | 0.00 | 0.00 | 0.00 | 0.00 | 0.00 | 0.00 | 2.161 | 0.000 | 0.00 | 13.5 |
| 2.3 | 4.71 | 4.94 | 4.60 | 0.00 | -0.33 | 0.00 | 0.00 | 0.00 | 0.00 | 0.00 | 0.00 | 0.00 | 2.180 | 0.000 | 0.00 | 13.7 |
| 2.4 | 4.81 | 5.06 | 4.68 | 0.00 | -0.35 | 0.00 | 0.00 | 0.00 | 0.00 | 0.00 | 0.00 | 0.00 | 2.202 | 0.000 | 0.00 | 14.1 |
| 2.5 | 4.94 | 5.22 | 4.77 | 0.00 | -0.39 | 0.00 | 0.00 | 0.00 | 0.00 | 0.00 | 0.00 | 0.00 | 2.231 | 0.000 | 0.01 | 14.5 |
| 2.6 | 5.11 | 5.45 | 4.89 | 0.01 | -0.45 | 0.00 | 0.01 | 0.04 | 0.00 | 0.00 | 0.00 | 0.00 | 2.270 | 0.004 | 0.11 | 15.0 |
| 2.7 | 5.33 | 5.70 | 5.04 | 0.00 | -0.52 | 0.00 | 0.04 | 0.16 | 0.00 | 0.02 | -0.01 | 0.00 | 2.315 | 0.015 | 0.41 | 15.7 |
| 2.8 | 5.63 | 6.00 | 5.29 | -0.03 | -0.64 | 0.01 | 0.07 | 0.27 | 0.02 | 0.00 | -0.01 | -0.01 | 2.374 | 0.025 | 0.71 | 16.5 |
| 2.9 | 6.26 | 6.63 | 5.73 | 0.01 | -0.90 | 0.04 | 0.20 | 0.54 | 0.20 | -0.03 | -0.10 | 0.02 | 2.492 | 0.063 | 1.84 | 18.2 |
| 3.0 | 7.00 | 7.09 | 6.05 | 0.01 | -1.13 | -0.04 | 1.15 | 1.77 | 0.91 | 0.00 | -0.57 | 0.11 | 2.603 | 0.245 | 7.46 | 20.0 |
| 3.1 | 6.82 | 6.44 | 5.53 | 0.02 | -0.87 | -0.16 | 2.65 | 3.10 | 1.74 | -0.01 | -1.07 | -0.09 | 2.549 | 0.490 | 15.39 | 20.4 |
| 3.2 | 5.70 | 4.95 | 4.80 | 0.01 | -0.57 | 0.09 | 3.83 | 3.66 | 1.52 | 0.06 | -1.39 | -0.16 | 2.357 | 0.638 | 20.68 | 19.4 |
| 3.3 | 3.52 | 3.48 | 4.65 | -0.06 | 0.30 | 0.12 | 4.21 | 3.12 | 1.36 | -0.01 | -1.72 | 0.02 | 2.089 | 0.694 | 23.20 | 18.1 |
| 3.4 | 2.17 | 3.11 | 4.69 | 0.01 | 0.98 | 0.07 | 2.11 | 1.49 | 0.95 | -0.03 | -0.80 | 0.10 | 1.867 | 0.407 | 14.01 | 12.7 |
| 3.5 | 3.00 | 4.05 | 5.08 | 0.02 | 0.62 | -0.11 | 0.77 | 0.82 | 1.21 | 0.00 | -0.28 | 0.10 | 2.024 | 0.231 | 8.18 | 11.9 |
| 3.6 | 3.76 | 4.73 | 4.71 | -0.02 | 0.48 | -0.05 | 0.57 | 1.12 | 1.61 | 0.02 | -0.15 | -0.10 | 2.114 | 0.261 | 9.51 | 13.3 |
| 3.7 | 4.19 | 4.47 | 4.22 | -0.01 | 0.25 | 0.04 | 0.58 | 1.62 | 1.23 | -0.04 | 0.00 | -0.03 | 2.090 | 0.273 | 10.23 | 13.2 |
| 3.8 | 4.62 | 4.48 | 4.54 | 0.04 | 0.06 | 0.04 | 0.74 | 1.17 | 0.68 | -0.01 | -0.10 | 0.00 | 2.143 | 0.202 | 7.78 | 13.6 |
| 3.9 | 4.67 | 4.73 | 4.98 | 0.03 | 0.10 | 0.02 | 1.17 | 1.57 | 0.82 | 0.01 | -0.21 | 0.04 | 2.206 | 0.269 | 10.64 | 14.8 |
| 4.0 | 4.48 | 4.39 | 5.09 | 0.02 | 0.13 | -0.02 | 1.11 | 1.49 | 0.96 | 0.06 | -0.12 | 0.03 | 2.174 | 0.273 | 11.08 | 14.4 |
| 4.1 | 4.73 | 4.61 | 5.31 | -0.07 | 0.01 | -0.05 | 0.99 | 1.31 | 1.05 | 0.02 | -0.16 | 0.01 | 2.224 | 0.252 | 10.45 | 14.9 |
| 4.2 | 5.01 | 4.76 | 5.44 | -0.01 | 0.11 | -0.03 | 1.26 | 1.52 | 1.43 | -0.04 | -0.25 | -0.07 | 2.273 | 0.309 | 13.16 | 15.9 |
| 4.3 | 4.92 | 4.51 | 5.22 | 0.00 | 0.18 | 0.09 | 1.47 | 1.57 | 1.54 | -0.01 | -0.08 | -0.02 | 2.236 | 0.342 | 14.90 | 15.5 |
| 4.4 | 5.11 | 4.74 | 5.48 | 0.00 | -0.01 | 0.02 | 1.55 | 1.22 | 1.53 | -0.02 | 0.03 | 0.08 | 2.282 | 0.314 | 14.00 | 16.0 |
| 4.5 | 5.18 | 5.19 | 5.65 | 0.04 | -0.15 | -0.06 | 1.91 | 1.51 | 1.93 | -0.03 | -0.15 | 0.06 | 2.342 | 0.381 | 17.36 | 17.2 |
| 4.6 | 5.18 | 5.15 | 5.54 | 0.05 | -0.04 | -0.07 | 2.40 | 1.95 | 2.54 | 0.06 | -0.27 | -0.04 | 2.351 | 0.488 | 22.77 | 18.0 |
| 4.7 | 4.52 | 4.93 | 4.82 | -0.08 | 0.05 | 0.01 | 2.83 | 2.12 | 2.82 | 0.07 | -0.23 | -0.05 | 2.256 | 0.574 | 27.33 | 17.5 |
| 4.8 | 3.98 | 4.73 | 4.47 | -0.06 | 0.08 | 0.02 | 2.41 | 2.07 | 2.26 | -0.07 | -0.17 | -0.02 | 2.160 | 0.520 | 25.31 | 15.8 |
| 4.9 | 4.14 | 4.93 | 4.89 | 0.03 | 0.00 | 0.01 | 2.03 | 1.84 | 2.10 | -0.06 | -0.02 | 0.00 | 2.204 | 0.451 | 22.42 | 15.8 |
| 5.0 | 4.39 | 5.35 | 5.12 | 0.06 | -0.27 | 0.02 | 2.06 | 2.10 | 2.50 | -0.01 | -0.14 | -0.01 | 2.278 | 0.487 | 24.69 | 17.0 |
| 5.1 | 4.58 | 5.35 | 4.78 | 0.04 | -0.16 | 0.00 | 2.32 | 2.80 | 3.06 | 0.07 | -0.50 | 0.01 | 2.293 | 0.595 | 30.73 | 18.1 |
| 5.2 | 4.41 | 4.81 | 4.17 | -0.05 | 0.18 | -0.01 | 2.72 | 2.98 | 2.81 | 0.05 | -0.45 | -0.02 | 2.208 | 0.642 | 33.84 | 17.6 |
| 5.3 | 4.03 | 4.81 | 4.27 | -0.07 | 0.17 | 0.03 | 2.87 | 2.87 | 2.52 | -0.02 | -0.15 | -0.04 | 2.183 | 0.631 | 33.89 | 17.1 |
| 5.4 | 3.72 | 4.93 | 4.44 | 0.00 | -0.08 | 0.05 | 2.75 | 3.24 | 2.54 | -0.07 | -0.22 | 0.02 | 2.188 | 0.649 | 35.54 | 17.3 |
| 5.5 | 3.55 | 4.47 | 4.45 | 0.02 | -0.02 | 0.02 | 2.66 | 3.79 | 2.79 | 0.00 | -0.44 | 0.03 | 2.160 | 0.713 | 39.76 | 17.6 |
| 5.6 | 3.39 | 3.78 | 4.23 | -0.01 | 0.18 | -0.02 | 2.43 | 3.73 | 3.01 | -0.03 | -0.51 | 0.06 | 2.083 | 0.734 | 41.66 | 17.1 |
| 5.7 | 3.53 | 3.45 | 3.87 | 0.06 | 0.34 | -0.05 | 2.28 | 3.45 | 2.98 | -0.02 | -0.39 | 0.01 | 2.031 | 0.715 | 41.31 | 16.4 |
| 5.8 | 3.43 | 3.12 | 3.70 | 0.03 | 0.37 | -0.02 | 2.42 | 3.16 | 2.70 | 0.07 | -0.30 | -0.04 | 1.976 | 0.699 | 41.08 | 15.6 |
| 5.9 | 3.18 | 3.20 | 3.77 | -0.07 | 0.44 | 0.03 | 2.15 | 2.57 | 2.44 | 0.02 | -0.19 | -0.03 | 1.940 | 0.616 | 36.84 | 14.1 |
| 6.0 | 3.36 | 3.63 | 4.06 | -0.01 | 0.38 | 0.03 | 1.78 | 2.61 | 2.37 | -0.05 | -0.04 | 0.04 | 2.001 | 0.563 | 34.27 | 14.1 |
| 6.1 | 3.70 | 3.56 | 4.15 | 0.04 | 0.30 | -0.04 | 1.72 | 2.79 | 2.56 | -0.02 | 0.00 | 0.03 | 2.034 | 0.579 | 35.80 | 14.8 |
| 6.2 | 3.96 | 3.51 | 4.21 | 0.03 | 0.26 | -0.02 | 1.88 | 2.76 | 2.57 | 0.04 | 0.04 | -0.01 | 2.058 | 0.584 | 36.68 | 15.2 |
| 6.3 | 4.03 | 3.51 | 4.47 | -0.03 | 0.20 | -0.04 | 2.06 | 2.70 | 2.73 | 0.03 | 0.08 | -0.03 | 2.088 | 0.598 | 38.18 | 15.6 |
| 6.4 | 4.15 | 3.62 | 4.54 | -0.03 | 0.07 | 0.02 | 2.24 | 2.81 | 3.30 | 0.00 | 0.10 | -0.05 | 2.129 | 0.653 | 42.34 | 16.7 |
| 6.5 | 4.08 | 3.44 | 3.93 | -0.03 | 0.00 | 0.02 | 2.59 | 2.98 | 3.65 | -0.02 | -0.05 | 0.01 | 2.088 | 0.736 | 48.48 | 17.2 |
| 6.6 | 3.81 | 3.24 | 3.70 | 0.00 | 0.06 | -0.02 | 2.69 | 2.83 | 3.30 | -0.05 | -0.08 | -0.04 | 2.026 | 0.725 | 48.50 | 16.3 |
| 6.7 | 3.69 | 3.33 | 3.96 | 0.04 | 0.05 | 0.07 | 2.59 | 2.66 | 3.39 | -0.01 | -0.10 | -0.03 | 2.039 | 0.706 | 47.95 | 16.2 |
| 6.8 | 3.77 | 3.43 | 3.78 | 0.02 | 0.06 | 0.07 | 2.60 | 2.74 | 3.97 | 0.01 | -0.17 | 0.04 | 2.057 | 0.754 | 51.99 | 17.0 |
| 6.9 | 3.71 | 3.43 | 2.98 | -0.01 | 0.21 | 0.00 | 2.80 | 2.78 | 4.13 | 0.01 | -0.21 | 0.08 | 2.006 | 0.807 | 56.46 | 17.4 |
| 7.0 | 3.49 | 3.44 | 2.44 | 0.01 | 0.29 | -0.05 | 2.82 | 2.85 | 3.55 | -0.01 | -0.05 | 0.01 | 1.937 | 0.794 | 56.31 | 16.6 |
| 7.1 | 3.50 | 3.46 | 2.62 | 0.00 | 0.17 | 0.00 | 2.67 | 2.94 | 3.04 | 0.01 | 0.06 | -0.01 | 1.936 | 0.745 | 53.62 | 15.7 |
| 7.2 | 3.58 | 3.34 | 2.78 | -0.01 | 0.07 | -0.02 | 2.90 | 3.20 | 3.11 | 0.00 | -0.04 | 0.00 | 1.962 | 0.783 | 57.16 | 16.5 |
| 7.3 | 3.24 | 2.97 | 2.62 | 0.00 | 0.17 | 0.01 | 2.98 | 3.06 | 3.01 | -0.02 | -0.08 | -0.02 | 1.892 | 0.797 | 58.97 | 16.0 |
| 7.4 | 3.19 | 3.23 | 2.76 | 0.03 | 0.18 | 0.02 | 2.80 | 2.89 | 2.86 | 0.00 | 0.03 | 0.01 | 1.903 | 0.749 | 56.16 | 15.3 |
| 7.5 | 3.10 | 3.08 | 2.74 | 0.02 | 0.09 | 0.00 | 2.87 | 3.29 | 3.03 | 0.03 | 0.05 | 0.04 | 1.903 | 0.804 | 61.13 | 16.1 |
| 7.6 | 2.94 | 2.74 | 2.48 | -0.01 | 0.04 | -0.03 | 2.66 | 3.07 | 2.84 | 0.04 | -0.01 | 0.03 | 1.825 | 0.783 | 60.28 | 15.1 |
| 7.7 | 3.08 | 2.76 | 2.61 | -0.04 | 0.07 | -0.04 | 2.40 | 2.90 | 2.54 | 0.02 | -0.08 | 0.01 | 1.825 | 0.717 | 55.93 | 14.1 |
| 7.8 | 3.38 | 2.78 | 2.86 | -0.03 | 0.14 | -0.07 | 2.45 | 2.82 | 2.54 | -0.03 | -0.04 | -0.01 | 1.869 | 0.697 | 55.11 | 14.3 |
| 7.9 | 3.44 | 2.80 | 2.88 | 0.00 | 0.08 | -0.04 | 2.66 | 2.73 | 2.68 | -0.03 | -0.03 | -0.08 | 1.884 | 0.714 | 57.18 | 14.7 |
| 8.0 | 3.45 | 2.91 | 2.83 | 0.02 | 0.14 | 0.04 | 2.79 | 2.69 | 2.62 | -0.01 | -0.07 | -0.06 | 1.891 | 0.714 | 57.89 | 14.7 |
| 8.1 | 3.38 | 2.96 | 2.98 | 0.00 | 0.16 | 0.04 | 3.01 | 2.68 | 2.50 | 0.01 | -0.01 | 0.00 | 1.903 | 0.718 | 58.93 | 14.9 |
| 8.2 | 3.15 | 3.16 | 3.28 | 0.01 | 0.11 | 0.00 | 3.04 | 2.69 | 2.67 | 0.00 | 0.03 | 0.01 | 1.930 | 0.726 | 60.31 | 15.3 |
| 8.3 | 3.04 | 3.27 | 3.19 | 0.00 | 0.08 | 0.00 | 2.98 | 3.01 | 3.07 | 0.03 | 0.00 | -0.01 | 1.943 | 0.778 | 65.41 | 16.1 |
| 8.4 | 3.01 | 3.07 | 2.93 | -0.04 | 0.08 | 0.02 | 2.85 | 3.21 | 3.10 | -0.01 | 0.00 | -0.03 | 1.909 | 0.800 | 68.09 | 16.1 |
| 8.5 | 3.12 | 2.90 | 2.86 | 0.01 | 0.06 | 0.04 | 2.77 | 3.29 | 3.06 | -0.04 | -0.02 | 0.00 | 1.898 | 0.801 | 69.01 | 16.1 |
| 8.6 | 3.33 | 2.66 | 2.77 | 0.02 | 0.10 | 0.02 | 2.82 | 3.22 | 3.10 | 0.00 | -0.06 | 0.02 | 1.890 | 0.806 | 70.29 | 16.1 |
| 8.7 | 3.45 | 2.68 | 2.62 | 0.00 | 0.12 | 0.01 | 3.14 | 3.03 | 2.97 | 0.00 | -0.01 | 0.02 | 1.888 | 0.807 | 71.15 | 16.1 |
| 8.8 | 3.21 | 2.70 | 2.78 | 0.01 | 0.08 | 0.00 | 3.43 | 3.06 | 2.74 | -0.01 | 0.00 | -0.01 | 1.886 | 0.815 | 72.71 | 16.1 |
| 8.9 | 2.97 | 2.71 | 3.06 | -0.01 | 0.09 | 0.05 | 3.36 | 2.96 | 2.89 | 0.01 | -0.06 | 0.00 | 1.890 | 0.812 | 73.22 | 16.1 |
| 9.0 | 3.00 | 2.86 | 2.97 | 0.02 | 0.16 | 0.03 | 3.35 | 2.91 | 3.17 | -0.02 | -0.03 | 0.08 | 1.904 | 0.826 | 75.31 | 16.4 |
| 9.1 | 2.91 | 3.07 | 2.86 | 0.01 | 0.15 | -0.05 | 3.42 | 3.05 | 3.07 | 0.04 | 0.06 | 0.07 | 1.908 | 0.833 | 76.86 | 16.6 |
| 9.2 | 2.85 | 3.12 | 3.07 | -0.04 | 0.06 | -0.07 | 3.41 | 3.36 | 3.09 | 0.00 | 0.08 | 0.02 | 1.932 | 0.850 | 79.29 | 17.1 |
| 9.3 | 2.93 | 2.95 | 3.20 | 0.00 | -0.02 | -0.09 | 3.36 | 3.54 | 3.38 | -0.03 | 0.00 | -0.04 | 1.949 | 0.879 | 82.87 | 17.7 |
| 9.4 | 3.14 | 3.02 | 3.07 | 0.02 | 0.05 | -0.01 | 3.63 | 3.61 | 3.75 | -0.02 | -0.13 | -0.08 | 1.982 | 0.924 | 88.06 | 18.7 |
| 9.5 | 2.89 | 2.88 | 2.73 | 0.03 | 0.23 | 0.02 | 4.11 | 4.15 | 3.86 | 0.02 | -0.08 | -0.03 | 1.971 | 1.025 | 98.70 | 20.2 |
| 9.6 | 2.44 | 2.22 | 2.74 | 0.01 | 0.19 | 0.03 | 4.14 | 4.16 | 3.77 | 0.04 | 0.13 | -0.03 | 1.896 | 1.060 | 103.18 | 20.3 |
| 9.7 | 2.23 | 2.12 | 2.75 | -0.06 | -0.03 | 0.03 | 4.13 | 3.81 | 4.20 | 0.04 | 0.09 | -0.01 | 1.878 | 1.077 | 105.90 | 20.5 |
| 9.8 | 1.92 | 2.21 | 2.18 | -0.06 | 0.02 | 0.06 | 3.98 | 3.77 | 4.42 | -0.06 | -0.08 | 0.01 | 1.827 | 1.111 | 110.35 | 20.8 |
| 9.9 | 1.90 | 2.30 | 1.86 | 0.04 | 0.10 | 0.01 | 3.82 | 3.98 | 4.16 | -0.07 | -0.05 | 0.07 | 1.801 | 1.106 | 111.00 | 20.6 |
| 10.0 | 1.87 | 2.00 | 1.85 | 0.05 | 0.10 | -0.05 | 3.76 | 4.23 | 4.08 | 0.01 | -0.03 | 0.00 | 1.783 | 1.128 | 114.29 | 20.9 |
| 10.1 | 1.95 | 1.75 | 1.64 | 0.02 | 0.08 | 0.03 | 3.76 | 4.24 | 4.27 | 0.02 | -0.05 | -0.03 | 1.766 | 1.158 | 118.58 | 21.4 |
| 10.2 | 1.90 | 1.42 | 1.21 | 0.00 | 0.18 | 0.01 | 4.09 | 4.32 | 4.10 | 0.04 | -0.09 | 0.04 | 1.724 | 1.210 | 125.08 | 22.5 |
| 10.3 | 1.34 | 1.01 | 1.11 | -0.04 | 0.22 | -0.03 | 4.19 | 4.08 | 3.81 | 0.01 | 0.06 | 0.00 | 1.634 | 1.231 | 128.53 | 22.7 |
| 10.4 | 1.07 | 0.93 | 1.06 | -0.03 | 0.08 | -0.01 | 3.77 | 3.77 | 3.65 | -0.01 | 0.03 | -0.01 | 1.564 | 1.193 | 125.77 | 21.8 |
| 10.5 | 1.19 | 0.95 | 1.08 | -0.03 | 0.20 | -0.01 | 3.58 | 3.62 | 3.48 | -0.04 | -0.05 | -0.02 | 1.548 | 1.151 | 122.45 | 20.8 |
| 10.6 | 1.17 | 0.85 | 1.12 | 0.03 | 0.25 | 0.02 | 3.64 | 3.58 | 3.50 | -0.06 | 0.09 | -0.01 | 1.544 | 1.157 | 124.32 | 21.0 |
| 10.7 | 1.04 | 0.77 | 0.98 | 0.08 | 0.19 | 0.01 | 3.58 | 3.37 | 3.45 | 0.00 | 0.17 | 0.00 | 1.503 | 1.154 | 125.10 | 20.9 |
| 10.8 | 0.97 | 0.84 | 1.00 | 0.05 | 0.11 | 0.02 | 3.58 | 3.27 | 3.34 | 0.06 | 0.22 | 0.01 | 1.493 | 1.137 | 124.51 | 20.5 |
| 10.9 | 0.76 | 0.80 | 0.95 | -0.02 | 0.02 | -0.01 | 3.55 | 3.26 | 3.37 | 0.07 | 0.18 | 0.03 | 1.471 | 1.153 | 127.40 | 20.8 |
| 11.0 | 0.58 | 0.73 | 0.86 | -0.05 | -0.01 | -0.01 | 3.38 | 3.20 | 3.33 | 0.02 | 0.16 | -0.02 | 1.433 | 1.154 | 128.62 | 20.9 |
| 11.1 | 0.46 | 0.63 | 0.75 | -0.03 | -0.09 | 0.04 | 3.15 | 3.06 | 3.27 | 0.01 | 0.08 | 0.02 | 1.385 | 1.141 | 128.40 | 20.8 |
| 11.2 | 0.55 | 0.71 | 0.70 | -0.05 | 0.00 | -0.02 | 2.92 | 2.91 | 3.17 | -0.01 | -0.03 | 0.06 | 1.364 | 1.099 | 124.77 | 19.7 |
| 11.3 | 0.59 | 0.78 | 0.63 | -0.01 | 0.07 | -0.06 | 2.90 | 2.92 | 3.17 | -0.06 | 0.03 | 0.00 | 1.367 | 1.096 | 125.53 | 19.6 |
| 11.4 | 0.54 | 0.71 | 0.45 | 0.04 | 0.06 | -0.03 | 2.80 | 2.98 | 3.04 | -0.01 | 0.04 | -0.03 | 1.334 | 1.102 | 127.37 | 19.9 |
| 11.5 | 0.53 | 0.58 | 0.42 | 0.00 | 0.07 | -0.01 | 2.71 | 2.90 | 2.81 | 0.03 | 0.07 | -0.03 | 1.297 | 1.082 | 126.14 | 19.5 |
| 11.6 | 0.52 | 0.53 | 0.48 | -0.02 | 0.04 | 0.00 | 2.56 | 2.75 | 2.65 | -0.01 | 0.08 | -0.04 | 1.267 | 1.047 | 123.07 | 18.7 |
| 11.7 | 0.63 | 0.62 | 0.55 | 0.01 | 0.03 | 0.04 | 2.50 | 2.63 | 2.58 | 0.01 | 0.09 | -0.03 | 1.272 | 1.010 | 119.78 | 17.7 |
| 11.8 | 0.56 | 0.62 | 0.58 | -0.04 | 0.01 | 0.05 | 2.47 | 2.68 | 2.55 | 0.01 | 0.09 | 0.01 | 1.269 | 1.012 | 121.01 | 17.8 |
| 11.9 | 0.58 | 0.52 | 0.55 | -0.04 | -0.02 | 0.02 | 2.28 | 2.62 | 2.47 | -0.05 | 0.08 | 0.04 | 1.239 | 0.992 | 119.63 | 17.3 |
| 12.0 | 0.72 | 0.48 | 0.61 | 0.02 | -0.04 | 0.00 | 2.19 | 2.46 | 2.35 | -0.06 | 0.04 | 0.04 | 1.228 | 0.951 | 115.70 | 16.3 |
| 12.1 | 0.83 | 0.60 | 0.71 | 0.04 | -0.01 | -0.02 | 2.19 | 2.31 | 2.32 | -0.01 | 0.02 | 0.03 | 1.243 | 0.913 | 111.99 | 15.2 |
| 12.2 | 0.92 | 0.72 | 0.78 | 0.03 | 0.01 | -0.03 | 2.19 | 2.36 | 2.32 | 0.00 | 0.01 | 0.01 | 1.272 | 0.900 | 111.29 | 14.8 |
| 12.3 | 0.99 | 0.69 | 0.83 | 0.02 | 0.02 | -0.03 | 2.27 | 2.40 | 2.38 | 0.01 | 0.03 | 0.01 | 1.291 | 0.910 | 113.39 | 15.0 |
| 12.4 | 0.98 | 0.69 | 0.80 | 0.02 | 0.02 | -0.05 | 2.31 | 2.36 | 2.42 | 0.01 | 0.03 | -0.02 | 1.291 | 0.916 | 115.18 | 15.2 |
| 12.5 | 0.99 | 0.69 | 0.78 | 0.01 | 0.02 | -0.02 | 2.38 | 2.38 | 2.44 | 0.02 | 0.05 | -0.05 | 1.296 | 0.926 | 117.35 | 15.5 |
| 13.0 | 0.68 | 0.57 | 0.71 | 0.01 | 0.03 | 0.02 | 2.46 | 2.19 | 2.27 | -0.02 | 0.01 | 0.00 | 1.235 | 0.934 | 123.05 | 15.8 |
| 13.5 | 0.62 | 0.54 | 0.47 | 0.00 | 0.02 | 0.01 | 2.03 | 2.11 | 2.07 | -0.01 | 0.09 | 0.01 | 1.158 | 0.894 | 122.29 | 15.1 |
| 14.0 | 0.58 | 0.48 | 0.63 | -0.01 | -0.01 | 0.00 | 2.05 | 1.94 | 2.04 | -0.01 | 0.11 | 0.02 | 1.152 | 0.874 | 123.96 | 14.6 |
| 14.5 | 0.69 | 0.65 | 0.59 | 0.00 | -0.03 | -0.01 | 1.87 | 1.78 | 1.92 | 0.00 | -0.01 | 0.00 | 1.142 | 0.813 | 119.43 | 13.0 |
| 15.0 | 0.62 | 0.62 | 0.57 | 0.04 | 0.08 | 0.01 | 1.82 | 1.78 | 1.74 | 0.02 | 0.01 | 0.00 | 1.113 | 0.799 | 121.52 | 12.8 |
| 15.5 | 0.67 | 0.66 | 0.68 | 0.02 | 0.01 | -0.03 | 1.70 | 1.76 | 1.65 | 0.00 | 0.03 | 0.00 | 1.120 | 0.762 | 119.67 | 11.7 |
| 16.0 | 0.77 | 0.63 | 0.76 | 0.00 | -0.02 | 0.02 | 1.66 | 1.68 | 1.66 | 0.00 | -0.01 | 0.01 | 1.126 | 0.740 | 119.93 | 11.1 |
| 16.5 | 0.70 | 0.75 | 0.71 | -0.01 | 0.05 | -0.02 | 1.73 | 1.69 | 1.71 | 0.00 | -0.02 | 0.00 | 1.135 | 0.753 | 125.93 | 11.4 |
| 17.0 | 0.55 | 0.63 | 0.43 | -0.01 | 0.02 | 0.01 | 1.80 | 1.84 | 1.87 | 0.02 | 0.00 | -0.01 | 1.106 | 0.830 | 143.05 | 13.7 |
| 17.5 | 0.54 | 0.35 | 0.45 | -0.02 | 0.02 | -0.01 | 1.75 | 1.75 | 1.59 | -0.02 | 0.04 | 0.01 | 1.049 | 0.809 | 143.50 | 13.6 |
| 18.0 | 0.43 | 0.43 | 0.35 | 0.00 | -0.01 | -0.01 | 1.72 | 1.59 | 1.56 | 0.01 | 0.04 | -0.01 | 1.019 | 0.797 | 145.33 | 13.5 |
| 18.5 | 0.38 | 0.29 | 0.33 | 0.00 | -0.02 | 0.00 | 1.59 | 1.52 | 1.44 | 0.01 | 0.06 | 0.01 | 0.972 | 0.780 | 146.33 | 13.6 |
| 19.0 | 0.30 | 0.34 | 0.45 | -0.01 | -0.05 | 0.01 | 1.68 | 1.55 | 1.47 | 0.00 | 0.01 | -0.01 | 0.993 | 0.789 | 151.99 | 13.6 |
| 19.5 | 0.18 | 0.29 | 0.29 | 0.00 | -0.03 | 0.01 | 1.45 | 1.46 | 1.52 | -0.01 | -0.01 | 0.01 | 0.935 | 0.788 | 155.82 | 14.4 |
| 20.0 | 0.17 | 0.23 | 0.26 | -0.01 | 0.01 | 0.01 | 1.45 | 1.38 | 1.37 | 0.02 | -0.01 | -0.01 | 0.904 | 0.773 | 156.73 | 14.4 |
| 20.5 | 0.17 | 0.14 | 0.18 | 0.01 | 0.10 | -0.01 | 1.33 | 1.40 | 1.43 | 0.00 | -0.03 | 0.00 | 0.883 | 0.784 | 162.95 | 15.1 |
| 21.0 | 0.15 | 0.13 | 0.18 | -0.01 | 0.04 | 0.00 | 1.25 | 1.24 | 1.29 | -0.01 | 0.07 | 0.00 | 0.843 | 0.748 | 159.17 | 14.8 |
| 21.5 | 0.12 | 0.20 | 0.14 | 0.00 | -0.03 | 0.00 | 1.21 | 1.10 | 1.16 | 0.00 | 0.04 | 0.01 | 0.809 | 0.712 | 155.07 | 14.3 |
| 22.0 | 0.13 | 0.23 | 0.14 | 0.01 | -0.01 | 0.00 | 1.12 | 1.10 | 1.16 | 0.00 | 0.04 | 0.00 | 0.808 | 0.697 | 155.35 | 13.9 |
| 22.5 | 0.18 | 0.18 | 0.18 | 0.01 | -0.04 | 0.00 | 0.96 | 1.03 | 1.01 | -0.01 | 0.01 | 0.00 | 0.774 | 0.647 | 147.45 | 13.2 |
| 23.0 | 0.33 | 0.34 | 0.28 | 0.00 | -0.01 | 0.01 | 0.99 | 0.97 | 0.94 | -0.01 | -0.01 | 0.00 | 0.817 | 0.592 | 138.12 | 10.5 |
| 23.5 | 0.18 | 0.27 | 0.37 | 0.00 | 0.01 | -0.01 | 1.22 | 1.21 | 1.19 | 0.01 | -0.03 | -0.01 | 0.869 | 0.696 | 165.75 | 12.6 |
| 24.0 | 0.19 | 0.18 | 0.15 | 0.02 | 0.02 | 0.00 | 1.04 | 1.12 | 1.12 | 0.00 | -0.01 | 0.00 | 0.800 | 0.685 | 166.51 | 13.7 |
| 24.5 | -0.06 | -0.01 | -0.06 | 0.00 | -0.05 | 0.01 | 1.12 | 1.26 | 1.20 | 0.01 | 0.02 | 0.00 | 0.758 | 0.787 | 195.35 | 18.3 |
| 25.0 | -0.16 | -0.17 | -0.28 | 0.00 | 0.02 | 0.00 | 1.00 | 0.93 | 0.91 | -0.01 | -0.05 | 0.00 | 0.618 | 0.764 | 193.54 | 22.8 |

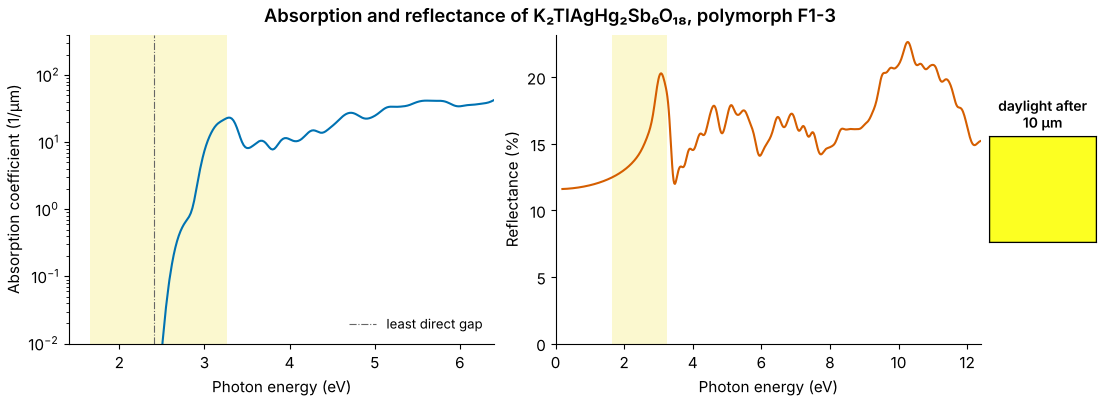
The absorption coefficient of the mean permittivity (left), and the reflectance face on as a mean over polarisations, smoothed by 0.05 eV (middle), moved up by 0.62 eV to HSE06's gap. Yellow marks the visible range. The square is the colour of daylight after 10 µm of the crystal, with no loss to reflection.

Daylight that has passed 10 µm of the crystal has the CIELAB coordinates L* 99, a* -25, b* 92, which is yellow. With no shift it has L* 29, a* 68, b* 49, which is dark red. Daylight and the eye are the CIE's standards, D65 and the observer of 1931.

These are the most prominent peaks of the mean ε₂ between bands below 12 eV, after smoothing by 0.1 eV. The shares are those of the transitions within 0.25 eV of each, by the shells on which they start and end.

| Energy (eV) | ε₂ | Largest shares |
| --- | --- | --- |
| 3.22 | 2.67 | O p → O p 14%, O p → Hg s 12% and O p → Sb s 9% |
| 5.56 | 3.01 | O p → O p 23%, O p → Sb s 13% and O p → Hg s 12% |
| 6.90 | 3.13 | O p → O p 22% and O p → Sb s 15% |
| 10.16 | 4.09 | O p → O p 17% and O p → Sb p 15% |

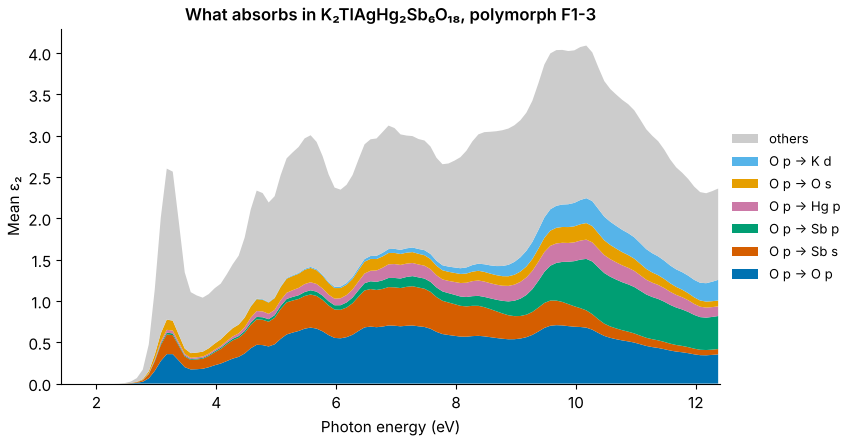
The mean ε₂, moved up by 0.62 eV to HSE06's gap, smoothed by 0.1 eV and split by the shells on which its transitions start and end. The shares are those at the coarser mesh's points, by the states' weights in the atoms' spheres.

#### Energy loss and films

A fast electron loses energy in proportion to −Im(1/ε), which peaks at a plasmon, where ε₁ passes through zero. A peak at which ε₁ stays far from zero comes from transitions between bands, and the main plasmon can lie above the range shown. Local fields, which are left out, move such peaks, and transitions above 30 eV count here only by their static part. The curve is highest near the end of its range, and isn't reliable there, since local fields can damp such a rise strongly and the calculated bands are running out.

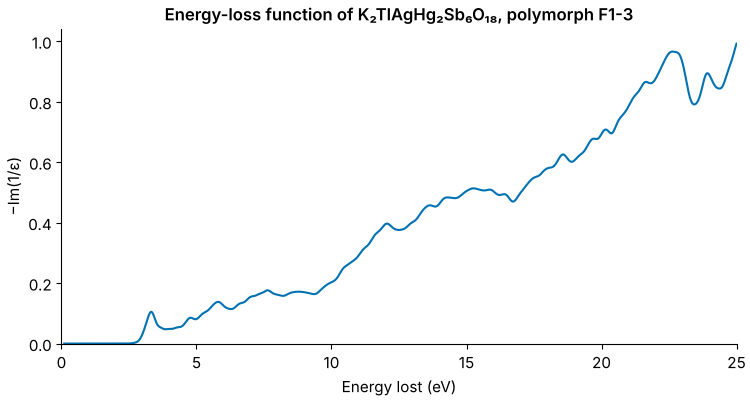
The loss function of the mean permittivity, as fast electrons would see it at small angles, moved up by 0.62 eV to HSE06's gap, smoothed by 0.1 eV.

| Peak (eV) | −Im(1/ε) | ε₁ there | ε₂ there |
| --- | --- | --- | --- |
| 22.62 | 0.97 | 0.21 | 0.99 |

A free-standing film of thickness d passes the share |(1 − r²) e^(iδ) / (1 − r² e^(2iδ))|² of the light, with r = (√ε − 1)/(√ε + 1) and δ = 2π √ε d/λ. The table gives it in %, for the mean permittivity.

| Wavelength (nm) | 50 nm | 200 nm | 1000 nm |
| --- | --- | --- | --- |
| 193 | 8.5 | 0.0 | 0.0 |
| 248 | 23.2 | 0.5 | 0.0 |
| 355 | 46.4 | 14.8 | 0.0 |
| 405 | 31.5 | 5.3 | 0.0 |
| 486 | 55.4 | 85.2 | 67.5 |
| 589 | 63.1 | 59.1 | 70.1 |
| 656 | 67.2 | 70.3 | 60.2 |
| 1064 | 83.2 | 79.2 | 91.4 |
| 1550 | 91.1 | 62.5 | 66.8 |
| 2500 | 96.3 | 69.6 | 66.5 |

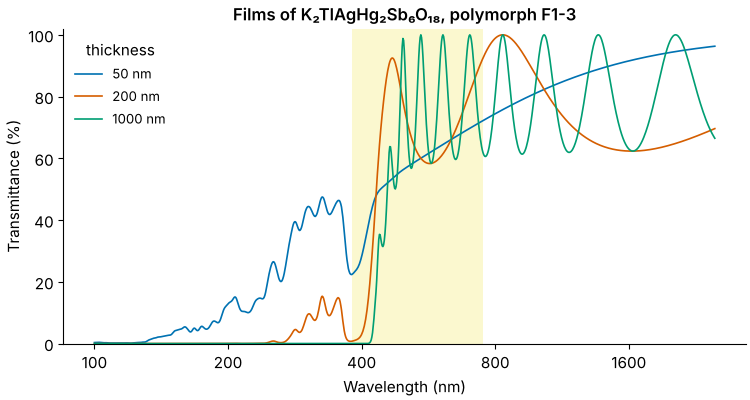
The transmittance of free-standing films of fine grains, with their interference fringes, moved up by 0.62 eV to HSE06's gap. Yellow marks the visible range.

#### Refractive index

Under the gap the principal indices are the roots of the tensor's eigenvalues, and the birefringence is the greatest less the least. The lattice's part, which lowers the index in the infrared, is left out.

| Wavelength (nm) | Least | Middle | Greatest | Mean | Birefringence |
| --- | --- | --- | --- | --- | --- |
| 589 | 2.058 | 2.182 | 2.193 | 2.144 | 0.135 |
| 656 | 2.038 | 2.150 | 2.160 | 2.116 | 0.121 |
| 1064 | 1.997 | 2.087 | 2.095 | 2.060 | 0.098 |
| 1550 | 1.986 | 2.070 | 2.078 | 2.045 | 0.092 |
| 2500 | 1.980 | 2.062 | 2.069 | 2.037 | 0.090 |
| 5000 | 1.977 | 2.058 | 2.065 | 2.033 | 0.088 |

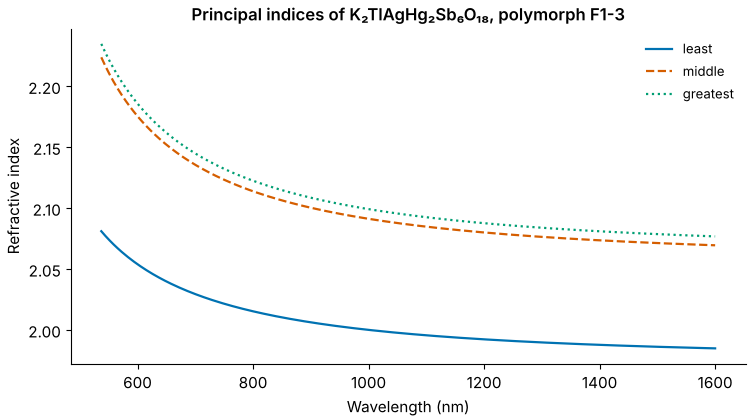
The three principal refractive indices where the crystal doesn't absorb by direct transitions, moved up by 0.62 eV to HSE06's gap. The lattice's part is left out.

Up to 1.81 eV the mean permittivity fits Sellmeier's form n² = 2.9035 + 1.2280 λ²/(λ² − 0.09501), with λ in µm, and misses by 1.3e-04 as a root mean square. From it come the group index, n − λ dn/dλ, and the dispersion of the group velocity, λ³/(2πc²) d²n/dλ². The lattice's part, which turns the dispersion negative in the infrared, is left out.

| Wavelength (nm) | Index | Group index | Dispersion (fs²/mm) |
| --- | --- | --- | --- |
| 1064 | 2.060 | 2.120 | 375 |
| 1550 | 2.045 | 2.071 | 223 |
| 2500 | 2.037 | 2.047 | 128 |

#### Excitons

The gap is indirect, so this is the exciton between the two band edges, and not the one that light makes directly. The band structure's run gave the edges' curvatures along x, y and z, as inverse masses in units of the free electron's: 0.320, 0.409, 0.304 for holes and 2.152, 1.585, 1.333 for electrons. Their means are 0.344 and 1.690, so the reduced mass is μ = 1/(0.344 + 1.690) = 0.492. With the electronic permittivity ε = 4.13, the hydrogen model binds an exciton by 13.606 eV × μ/ε² = 392 meV, at a radius of 0.529 Å × ε/μ = 4.4 Å. That radius is under 8 Å, the least at which the model is trusted here, so the number only says that the exciton is tightly bound.

#### As a solar absorber

A film of thickness d with a mirror behind it absorbs the share 1 − exp(−2αd) of each energy in the standard spectrum AM1.5G (ASTM G173, 1000 W/m²), which gives its short-circuit current J. Its dark current is taken as the emission of a perfect absorber with its gap of 2.4066 eV, without spin–orbit coupling, at 300 K: J₀ = 2πq (kT)³ (x² + 2x + 2) exp(−x)/(h³c²) = 9.02e-35 mA/cm², with q the electron's charge and x the gap over kT. So a weak edge lowers the current, and isn't allowed to raise the open-circuit voltage, V = kT ln(J/J₀ + 1)/q. The efficiency is the greatest power on the diode's curve, J × V × the fill factor, over the sunlight's. All the sunlight above the gap would give 7.4 mA/cm² and 14.4%, which is Shockley and Queisser's limit. Defects, reflection and transport are left out.

| Thickness (nm) | J (mA/cm²) | Share of the light above the gap (%) | V (V) | Fill factor | Efficiency (%) |
| --- | --- | --- | --- | --- | --- |
| 50 | 1.69 | 23 | 2.040 | 0.933 | 3.2 |
| 100 | 2.29 | 31 | 2.048 | 0.933 | 4.4 |
| 200 | 2.81 | 38 | 2.053 | 0.933 | 5.4 |
| 500 | 3.50 | 47 | 2.059 | 0.933 | 6.7 |
| 1000 | 4.10 | 55 | 2.063 | 0.933 | 7.9 |
| 2000 | 4.70 | 63 | 2.067 | 0.933 | 9.1 |
| 5000 | 5.31 | 72 | 2.070 | 0.933 | 10.3 |

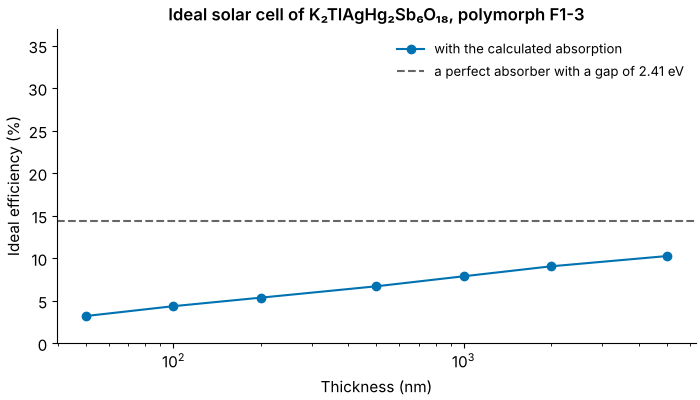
An ideal solar cell's efficiency against the film's thickness, with two passes of the light and a perfect absorber's dark current.

#### Error bars

Each value was found again from the coarser mesh's spectrum, and with the gap raised by its own error bar. Its error bar is the root of the sum of the two changes' squares. That covers the sampling of the Brillouin zone alone. The last column has each value with r²SCAN+rVV10's own gap, and so shows how much it hangs on the functional. Neither covers excitons, local fields or the lattice's motion.

|  | Finer mesh | Coarser mesh | Gap raised by its error bar | ± | With no shift |
| --- | --- | --- | --- | --- | --- |
| Mean electronic permittivity after the shift | 4.131 | 4.121 | 4.124 | 0.013 | 4.431 |
| Least principal permittivity | 3.904 | 3.870 | 3.898 | 0.034 | 4.156 |
| Greatest principal permittivity | 4.259 | 4.266 | 4.251 | 0.010 | 4.587 |
| Mean index at 589 nm | 2.1442 | 2.1418 | 2.1408 | 0.0042 | – |
| Birefringence at 589 nm without local fields | 0.1348 | 0.1574 | 0.1334 | 0.0227 | – |
| Energy at which absorption first reaches 1 per µm (eV) | 2.853 | 2.766 | 2.870 | 0.089 | 2.253 |
| Absorption 0.5 eV above the least direct gap (1/µm) | 2.10 | 3.28 | 2.09 | 1.18 | 1.62 |
| Absorption 1 eV above the least direct gap (1/µm) | 13.18 | 11.77 | 13.21 | 1.40 | 10.55 |
| Ideal solar efficiency of a 500 nm film (%) | 6.71 | 6.78 | 6.51 | 0.21 | 15.22 |
| Ideal solar efficiency of a 2 µm film (%) | 9.06 | 7.83 | 8.80 | 1.26 | 18.87 |
| Solar limit of a perfect absorber with the same gap (%) | 14.38 | 14.38 | 14.06 | 0.32 | 27.46 |
| Reflectance at 589 nm (%) | 13.24 | 13.20 | 13.19 | 0.06 | 16.34 |

The error bar of HSE06's gaps is the 0.0166 eV between its two meshes, and covers the mesh alone.

#### Limits

The shift rests on HSE06. Another hybrid can give another gap, which the error bars don't cover.

The exciton's radius is too small for the hydrogen model, so its binding is only a rough size.

Local fields differ between the axes, so they can change the birefringence by far more than its error bar here. A self-consistent response to a field includes them, and this spectrum doesn't.

Gaussians at a few k-points give the absorption just above the edge as separate bumps, and what they spill under the least direct gap is cut from ε₂ but kept in ε₁. So the onset and any thin film's efficiency are rough.



Further known sources of error: the limited number of empty bands.

## Carrier masses of K2TlAgHg2Sb6O18 (F1-3)

The bands are VASP's, in r²SCAN, with a Hubbard U where the polymorph has one.

The values are those of state F1-3, which stands for the polymorph.

### The bands

The cell, in Å, is the one relaxed in r²SCAN+rVV10, with 60 atoms. Tensors below are in its Cartesian frame, directions in square brackets are the nearest short multiples of its vectors, within 8°, and k-points are fractions of its reciprocal vectors.

```
    7.3441    -0.0014    -0.0017
    0.0035    10.4386     0.0009
    3.6067     5.2177    11.0396
```

The density was found in r²SCAN without spin–orbit coupling, in VASP, with plane waves to 500 eV on a 4×3×3 mesh. rVV10, which serves the forces, is left out.

VASP printed these iterations, with the energy, its change and the residuals:

```
       N       E                     dE             d eps       ncg     rms          rms(c)
DAV:   1    -0.993755753883E+03   -0.99376E+03   -0.83408E+01 23352   0.116E+02    0.214E+01
DAV:   2    -0.985097532090E+03    0.86582E+01   -0.28718E+01 23568   0.817E+01    0.599E+00
DAV:   3    -0.985232628955E+03   -0.13510E+00   -0.11116E+01 25712   0.245E+01    0.341E+00
DAV:   4    -0.985260116184E+03   -0.27487E-01   -0.15603E+00 25840   0.121E+01    0.138E+00
DAV:   5    -0.985262736293E+03   -0.26201E-02   -0.18380E-01 26080   0.354E+00    0.102E+00
DAV:   6    -0.985263950134E+03   -0.12138E-02   -0.62399E-02 26136   0.205E+00    0.506E-01
DAV:   7    -0.985264612180E+03   -0.66205E-03   -0.21889E-02 25136   0.143E+00    0.307E-01
DAV:   8    -0.985264727929E+03   -0.11575E-03   -0.65745E-03 22888   0.667E-01    0.196E-01
DAV:   9    -0.985264589142E+03    0.13879E-03   -0.28656E-03 18560   0.489E-01    0.804E-02
DAV:  10    -0.985264629242E+03   -0.40100E-04   -0.90408E-04 14184   0.274E-01    0.457E-02
DAV:  11    -0.985264627563E+03    0.16792E-05   -0.14611E-04  9728   0.199E-01    0.138E-02
DAV:  12    -0.985264631790E+03   -0.42274E-05   -0.10885E-04  9728   0.172E-01
   1 F= -.98526463E+03 E0= -.98526463E+03  d E =-.183010E-11
```

Transport needs the bands' slopes within a few kT of each edge, which a uniform mesh smooths over where a valley is narrow. So the levels were found on a 6×6×4 mesh, and its spacing was then halved at some of the places where a band bends sharply near an edge, the sharpest first. That gave 108 distinct k-points, 76 of them on the uniform mesh. 15 valence and 4 conduction bands come within 1.2 eV of the edges, and BoltzTraP2 fitted each by a Fourier series that reaches 105 Å in real space. The density, the levels and the fit took 18773 s on 16 CPUs (AMD EPYC).

These are the levels in eV that VASP returned at those k-points, beginning with the nearest to either edge. V1 is the highest valence level and C1 the lowest conduction level.

| k | V3 | V2 | V1 | C1 | C2 | C3 |
| --- | --- | --- | --- | --- | --- | --- |
| (0, 0, 0) | 3.7022 | 3.7084 | 4.1830 | 5.9767 | 6.7804 | 6.8755 |
| (0.167, 0, 0) | 3.6437 | 3.7734 | 4.1869 | 6.1384 | 6.8407 | 6.8473 |
| (0.083, 0, 0) | 3.6862 | 3.7256 | 4.1845 | 6.0180 | 6.7977 | 6.8654 |
| (0.083, 0, 0.125) | 3.6855 | 3.7209 | 4.1809 | 6.0364 | 6.7808 | 6.8645 |
| (0.083, −0.083, 0) | 3.6831 | 3.7273 | 4.1782 | 6.0332 | 6.7838 | 6.8675 |
| (0.083, 0.083, 0.125) | 3.6829 | 3.7258 | 4.1770 | 6.0393 | 6.7796 | 6.8658 |
| (0, 0, 0.125) | 3.7030 | 3.7121 | 4.1755 | 6.0030 | 6.7632 | 6.8740 |
| (0.083, 0.083, 0) | 3.6841 | 3.7331 | 4.1754 | 6.0384 | 6.7833 | 6.8687 |
| (0, 0.083, 0) | 3.6973 | 3.7149 | 4.1749 | 5.9951 | 6.7700 | 6.8737 |
| (0.167, 0, 0.25) | 3.6410 | 3.7582 | 4.1742 | 6.2101 | 6.7849 | 6.8376 |
| (0.083, 0, −0.125) | 3.6882 | 3.7365 | 4.1736 | 6.0521 | 6.7836 | 6.8624 |
| (0, 0.083, 0.125) | 3.6977 | 3.7163 | 4.1724 | 6.0037 | 6.7638 | 6.8741 |
| (0.333, 0.167, 0.25) | 3.6042 | 3.9331 | 4.1701 | 6.5454 | 6.7954 | 7.0108 |
| (0.333, 0, 0.25) | 3.6110 | 3.9018 | 4.1699 | 6.5873 | 6.8169 | 6.9360 |
| (0.083, −0.083, 0.125) | 3.6825 | 3.7263 | 4.1697 | 6.0687 | 6.7589 | 6.8635 |
| (0.333, 0, 0) | 3.6087 | 3.9303 | 4.1696 | 6.5383 | 6.8026 | 7.0283 |
| (0.333, −0.167, 0) | 3.6042 | 3.9438 | 4.1691 | 6.5337 | 6.7851 | 7.0441 |
| (0.167, −0.167, 0) | 3.6353 | 3.7835 | 4.1669 | 6.1900 | 6.7701 | 6.8818 |
| (0.083, 0, 0.25) | 3.6864 | 3.7253 | 4.1645 | 6.1049 | 6.7325 | 6.8600 |
| (0.167, 0.167, 0.25) | 3.6344 | 3.7789 | 4.1628 | 6.2135 | 6.7640 | 6.8663 |
| (0, 0.083, −0.125) | 3.6987 | 3.7221 | 4.1626 | 6.0379 | 6.7412 | 6.8733 |
| (0.083, 0.083, −0.125) | 3.6861 | 3.7475 | 4.1601 | 6.0883 | 6.7563 | 6.8704 |
| (0.083, 0.167, 0.125) | 3.6762 | 3.7395 | 4.1585 | 6.0764 | 6.7582 | 6.8664 |
| (0.083, −0.167, 0) | 3.6755 | 3.7384 | 4.1573 | 6.0826 | 6.7542 | 6.8646 |
| (0, 0, 0.25) | 3.7051 | 3.7230 | 4.1566 | 6.0778 | 6.7119 | 6.8703 |
| (0.333, −0.167, 0.25) | 3.6027 | 3.9265 | 4.1564 | 6.6176 | 6.7977 | 6.9592 |
| (0, 0.083, 0.25) | 3.6996 | 3.7265 | 4.1562 | 6.0626 | 6.7235 | 6.8742 |
| (0.167, 0.167, 0) | 3.6378 | 3.8070 | 4.1555 | 6.2081 | 6.7556 | 6.9108 |
| (0, 0.167, 0.125) | 3.6892 | 3.7273 | 4.1540 | 6.0398 | 6.7475 | 6.8676 |
| (0.083, 0, −0.25) | 3.6907 | 3.7504 | 4.1534 | 6.1326 | 6.7371 | 6.8571 |
| (0.167, 0, −0.25) | 3.6486 | 3.8006 | 4.1532 | 6.2638 | 6.8147 | 6.8262 |
| (0.333, 0.167, 0) | 3.6028 | 3.9650 | 4.1531 | 6.5579 | 6.7644 | 7.1156 |
| (0.083, −0.083, −0.25) | 3.6868 | 3.7532 | 4.1531 | 6.1148 | 6.7396 | 6.8721 |
| (0, 0.167, 0) | 3.6894 | 3.7295 | 4.1512 | 6.0482 | 6.7419 | 6.8683 |
| (0.083, 0.167, 0) | 3.6776 | 3.7520 | 4.1512 | 6.0918 | 6.7464 | 6.8779 |
| (0.083, −0.083, 0.25) | 3.6836 | 3.7368 | 4.1503 | 6.1504 | 6.7026 | 6.8600 |
| (0.333, −0.333, 0) | 3.5926 | 3.9925 | 4.1497 | 6.5255 | 6.7649 | 7.1460 |
| (0.5, 0.5, 0.5) | 3.5967 | 4.1096 | 4.1483 | 6.6214 | 6.7245 | 7.6038 |
| (0.5, 0.5, 0) | 3.5959 | 4.1100 | 4.1482 | 6.6239 | 6.7218 | 7.6041 |
| (0.333, 0.333, 0.25) | 3.5936 | 4.0013 | 4.1469 | 6.5185 | 6.7604 | 7.1710 |
| (0.333, 0.167, 0.5) | 3.6019 | 3.9324 | 4.1454 | 6.6553 | 6.8060 | 6.9436 |
| (0.083, −0.167, 0.125) | 3.6748 | 3.7451 | 4.1439 | 6.1329 | 6.7220 | 6.8617 |
| (0.083, 0, 0.375) | 3.6890 | 3.7400 | 4.1438 | 6.2082 | 6.6582 | 6.8545 |
| (0.083, 0.083, 0.375) | 3.6845 | 3.7428 | 4.1432 | 6.1845 | 6.6780 | 6.8601 |
| (0.167, −0.167, −0.25) | 3.6387 | 3.8216 | 4.1423 | 6.2475 | 6.7345 | 6.9292 |
| (0, 0.083, −0.25) | 3.7012 | 3.7374 | 4.1415 | 6.1243 | 6.6802 | 6.8731 |
| (0.333, −0.167, −0.25) | 3.6020 | 3.9712 | 4.1413 | 6.5887 | 6.7555 | 7.1645 |
| (0, 0.167, 0.25) | 3.6905 | 3.7385 | 4.1411 | 6.0808 | 6.7179 | 6.8741 |
| (0.333, 0, 0.5) | 3.6039 | 3.9124 | 4.1394 | 6.7943 | 6.8051 | 6.8350 |
| (0.167, 0, 0.5) | 3.6465 | 3.7880 | 4.1391 | 6.4005 | 6.6763 | 6.8223 |
| (0.333, 0.333, 0.5) | 3.5935 | 3.9931 | 4.1391 | 6.5565 | 6.7696 | 7.1219 |
| (0.333, 0, −0.25) | 3.6015 | 3.9415 | 4.1387 | 6.6495 | 6.7803 | 7.1272 |
| (0.167, −0.167, 0.25) | 3.6331 | 3.7924 | 4.1386 | 6.3168 | 6.7109 | 6.8538 |
| (0, 0, 0.375) | 3.7075 | 3.7383 | 4.1365 | 6.1819 | 6.6312 | 6.8664 |
| (0, 0.083, 0.375) | 3.7022 | 3.7434 | 4.1345 | 6.1589 | 6.6536 | 6.8742 |
| (0.5, 0.333, 0) | 3.5979 | 4.1028 | 4.1339 | 6.6590 | 6.7374 | 7.5505 |
| (0, 0.167, −0.125) | 3.6911 | 3.7449 | 4.1339 | 6.1045 | 6.7026 | 6.8759 |
| (0.5, 0.5, 0.25) | 3.5953 | 4.1297 | 4.1301 | 6.6697 | 6.6723 | 7.6370 |
| (0.5, 0.333, 0.25) | 3.5976 | 4.1115 | 4.1296 | 6.6696 | 6.7186 | 7.5706 |
| (0.5, 0.333, 0.5) | 3.5975 | 4.0970 | 4.1292 | 6.6646 | 6.7503 | 7.5361 |
| (0, 0, 0.5) | 3.7087 | 3.7461 | 4.1277 | 6.2461 | 6.5757 | 6.8648 |
| (0.333, −0.333, −0.25) | 3.5967 | 4.0266 | 4.1273 | 6.5346 | 6.7390 | 7.2541 |
| (0.333, −0.333, 0.25) | 3.5953 | 4.0030 | 4.1272 | 6.5681 | 6.7736 | 7.1351 |
| (0.333, −0.167, 0.5) | 3.6005 | 3.9557 | 4.1271 | 6.6656 | 6.7962 | 7.0487 |
| (0.083, 0.25, 0.125) | 3.6669 | 3.7653 | 4.1268 | 6.1424 | 6.7262 | 6.8658 |
| (0.333, 0.167, −0.25) | 3.6008 | 3.9659 | 4.1263 | 6.6491 | 6.7727 | 7.1602 |
| (0.167, 0.167, 0.5) | 3.6346 | 3.8084 | 4.1249 | 6.3797 | 6.6741 | 6.8609 |
| (0.083, −0.25, 0) | 3.6649 | 3.7633 | 4.1237 | 6.1599 | 6.7191 | 6.8558 |
| (0, 0.25, 0.125) | 3.6792 | 3.7477 | 4.1225 | 6.1068 | 6.7215 | 6.8541 |
| (0.5, 0.333, −0.25) | 3.5961 | 4.1024 | 4.1208 | 6.6871 | 6.7326 | 7.5467 |
| (0.167, 0.167, −0.25) | 3.6396 | 3.8388 | 4.1165 | 6.3613 | 6.6863 | 6.9404 |
| (0.333, 0.333, 0) | 3.5985 | 4.0352 | 4.1156 | 6.5463 | 6.7385 | 7.3077 |
| (0, 0.25, 0) | 3.6801 | 3.7577 | 4.1136 | 6.1300 | 6.7045 | 6.8620 |
| (0.167, −0.167, 0.5) | 3.6386 | 3.8359 | 4.1113 | 6.4108 | 6.6594 | 6.9152 |
| (0, 0.167, −0.25) | 3.6936 | 3.7683 | 4.1110 | 6.1944 | 6.6395 | 6.8888 |
| (0.167, 0.333, 0.25) | 3.6175 | 3.8469 | 4.1075 | 6.3071 | 6.7160 | 6.9051 |
| (0.333, 0.333, −0.25) | 3.5991 | 4.0274 | 4.1067 | 6.5665 | 6.7745 | 7.2349 |
| (0.5, 0.167, 0.25) | 3.5993 | 4.0788 | 4.1054 | 6.7267 | 6.7929 | 7.4354 |
| (0.333, 0.5, 0.5) | 3.5951 | 4.0571 | 4.1050 | 6.5203 | 6.7494 | 7.3334 |
| (0.333, 0.5, 0) | 3.5952 | 4.0574 | 4.1048 | 6.5211 | 6.7484 | 7.3345 |
| (0.167, −0.333, 0) | 3.6150 | 3.8464 | 4.1040 | 6.3261 | 6.7122 | 6.8913 |
| (0.5, 0.167, 0) | 3.5981 | 4.0882 | 4.1031 | 6.7357 | 6.7694 | 7.4638 |
| (0.333, −0.333, 0.5) | 3.6001 | 4.0360 | 4.1028 | 6.5601 | 6.7634 | 7.3209 |
| (0, 0.167, 0.5) | 3.6950 | 3.7816 | 4.0995 | 6.2534 | 6.5954 | 6.8996 |
| (0.5, 0.167, −0.25) | 3.5991 | 4.0693 | 4.0967 | 6.7471 | 6.8116 | 7.4105 |
| (0.167, −0.333, −0.25) | 3.6195 | 3.8763 | 4.0914 | 6.3182 | 6.6927 | 6.9638 |
| (0.333, 0.5, −0.25) | 3.5949 | 4.0747 | 4.0892 | 6.5209 | 6.7506 | 7.3451 |
| (0.333, 0.5, 0.25) | 3.5954 | 4.0743 | 4.0891 | 6.5201 | 6.7519 | 7.3452 |
| (0.5, 0.167, 0.5) | 3.5977 | 4.0717 | 4.0879 | 6.7654 | 6.8076 | 7.4168 |
| (0.5, 0, 0.25) | 3.6000 | 4.0592 | 4.0864 | 6.7800 | 6.8338 | 7.3614 |
| (0.5, 0, 0) | 3.5960 | 4.0833 | 4.0838 | 6.7811 | 6.7840 | 7.4491 |
| (0.167, 0.333, 0.5) | 3.6134 | 3.8739 | 4.0784 | 6.3920 | 6.6839 | 6.9023 |
| (0, 0.333, 0.25) | 3.6691 | 3.7893 | 4.0769 | 6.2010 | 6.6861 | 6.8460 |
| (0.167, 0.333, 0) | 3.6202 | 3.8960 | 4.0755 | 6.3438 | 6.6759 | 7.0022 |
| (0, 0.333, 0) | 3.6702 | 3.8053 | 4.0641 | 6.2263 | 6.6683 | 6.8611 |
| (0.5, 0, 0.5) | 3.5965 | 4.0623 | 4.0624 | 6.8334 | 6.8365 | 7.3726 |
| (0.167, −0.333, 0.25) | 3.6143 | 3.8942 | 4.0612 | 6.4209 | 6.6666 | 6.9397 |
| (0.167, −0.333, 0.5) | 3.6205 | 3.9232 | 4.0473 | 6.4073 | 6.6454 | 7.0905 |
| (0.167, 0.333, −0.25) | 3.6193 | 3.9227 | 4.0433 | 6.4290 | 6.6433 | 7.0708 |
| (0, 0.333, 0.5) | 3.6729 | 3.8518 | 4.0284 | 6.3025 | 6.6139 | 6.9260 |
| (0.167, 0.5, −0.25) | 3.6047 | 3.9541 | 4.0154 | 6.3985 | 6.6818 | 7.0205 |
| (0.167, 0.5, 0.25) | 3.6050 | 3.9537 | 4.0152 | 6.3980 | 6.6833 | 7.0202 |
| (0, 0.333, −0.25) | 3.6740 | 3.8689 | 4.0142 | 6.3346 | 6.5929 | 6.9682 |
| (0.167, 0.5, 0.5) | 3.6048 | 3.9597 | 4.0112 | 6.4053 | 6.6742 | 7.0160 |
| (0.167, 0.5, 0) | 3.6047 | 3.9597 | 4.0106 | 6.4054 | 6.6747 | 7.0168 |
| (0, 0.5, 0.25) | 3.6547 | 3.8912 | 3.9836 | 6.3371 | 6.6348 | 6.8848 |
| (0, 0.5, 0.5) | 3.6546 | 3.9248 | 3.9526 | 6.3456 | 6.6327 | 6.8856 |
| (0, 0.5, 0) | 3.6555 | 3.9249 | 3.9515 | 6.3457 | 6.6339 | 6.8861 |

BoltzTraP2 returned 4.1936 eV for the valence band's top and 5.9767 eV for the conduction band's bottom. Their difference is a gap of 1.783 eV, against 1.784 eV in the run that relaxed the cell, which had rVV10 and other settings. A semilocal gap is too narrow, and a hybrid functional widens it by mixing in exact exchange. In separate runs in our DFT code, the dielectric-dependent hybrid of r²SCAN made this state's gap 1.491 eV wider than r²SCAN did, so for transport the two sides were moved that much further apart. That matters only for carriers that heat excites across it, and leaves the masses as they are.

A series can swing between its points, so 32 further k-points beside the edges were calculated and kept out of the fit:

| k | V1 calculated | V1 fitted | C1 calculated | C1 fitted |
| --- | --- | --- | --- | --- |
| (−0.005, 0.019, 0.018) | 4.1826 | 4.1826 | 5.9778 | 5.9778 |
| (0.026, −0.01, 0.013) | 4.1830 | 4.1832 | 5.9812 | 5.9814 |
| (0.016, 0.015, −0.048) | 4.1809 | 4.1810 | 5.9847 | 5.9846 |
| (0.068, −0.097, −0.088) | 4.1728 | 4.1728 | 6.0292 | 6.0289 |
| (−0.005, 0.019, 0.268) | 4.1545 | 4.1545 | 6.0858 | 6.0857 |
| (0.026, −0.01, 0.263) | 4.1554 | 4.1555 | 6.0916 | 6.0916 |
| (0.016, 0.015, 0.202) | 4.1667 | 4.1667 | 6.0391 | 6.0394 |
| (0.068, −0.097, 0.162) | 4.1596 | 4.1596 | 6.0862 | 6.0863 |
| (−0.005, 0.186, 0.018) | 4.1456 | 4.1453 | 6.0599 | 6.0599 |
| (0.026, 0.156, 0.013) | 4.1554 | 4.1555 | 6.0420 | 6.0420 |
| (0.016, 0.182, −0.048) | 4.1388 | 4.1387 | 6.0814 | 6.0814 |
| (0.068, 0.07, −0.088) | 4.1688 | 4.1689 | 6.0466 | 6.0466 |
| (−0.005, 0.186, 0.268) | 4.1327 | 4.1331 | 6.0990 | 6.0995 |
| (0.026, 0.156, 0.263) | 4.1437 | 4.1437 | 6.0848 | 6.0851 |
| (0.016, 0.182, 0.202) | 4.1442 | 4.1447 | 6.0681 | 6.0681 |
| (0.068, 0.07, 0.162) | 4.1747 | 4.1746 | 6.0354 | 6.0355 |
| (0.162, 0.019, 0.018) | 4.1870 | 4.1868 | 6.1292 | 6.1290 |
| (0.193, −0.01, 0.013) | 4.1881 | 4.1893 | 6.1888 | 6.1902 |
| (0.183, 0.015, −0.048) | 4.1820 | 4.1829 | 6.1831 | 6.1835 |
| (0.235, −0.097, −0.088) | 4.1759 | 4.1803 | 6.3083 | 6.3110 |
| (0.162, 0.019, 0.268) | 4.1722 | 4.1721 | 6.2084 | 6.2090 |
| (0.193, −0.01, 0.263) | 4.1741 | 4.1755 | 6.2703 | 6.2793 |
| (0.183, 0.015, 0.202) | 4.1825 | 4.1830 | 6.2065 | 6.2063 |
| (0.235, −0.097, 0.162) | 4.1781 | 4.1826 | 6.3363 | 6.3458 |
| (0.329, 0.019, 0.018) | 4.1716 | 4.1726 | 6.5248 | 6.5250 |
| (0.359, −0.01, 0.013) | 4.1629 | 4.1567 | 6.5982 | 6.5956 |
| (0.349, 0.015, −0.048) | 4.1588 | 4.1544 | 6.5908 | 6.5912 |
| (0.401, −0.097, −0.088) | 4.1407 | 4.1255 | 6.6825 | 6.6849 |
| (0.329, 0.019, 0.268) | 4.1702 | 4.1709 | 6.5806 | 6.5838 |
| (0.359, −0.01, 0.263) | 4.1613 | 4.1548 | 6.6568 | 6.6452 |
| (0.349, 0.015, 0.202) | 4.1695 | 4.1658 | 6.5977 | 6.5882 |
| (0.401, −0.097, 0.162) | 4.1505 | 4.1359 | 6.6886 | 6.6727 |

Over all the bands, weighted by how near each level is to its edge, the root mean square miss is 3.7 meV. The series overshoots the calculated edges by 7 meV at most.

### Valleys and band edges

A valley is a minimum of a band's distance from the gap. Minima with a barrier of under 15 meV between them count as one valley, which is placed at a point of symmetry if it holds one, and its depth is that of its lowest point. These lie within 0.3 eV of their edge. Copies are those that symmetry makes, less any that are joined in that way, and more copies or bands hold more carriers at the same energy.

| Carriers | k | Depth (eV) | Copies | Bands |
| --- | --- | --- | --- | --- |
| holes | (0, 0, 0) | 0.000 | 1 | 1 |
| holes | (0.5, 0.479, 0.25) | 0.064 | 2 | 1 |
| electrons | (0, 0, 0) | 0.000 | 1 | 1 |

The highest valence band is 0.24 eV wide among the calculated points, and the lowest conduction band 0.86 eV.

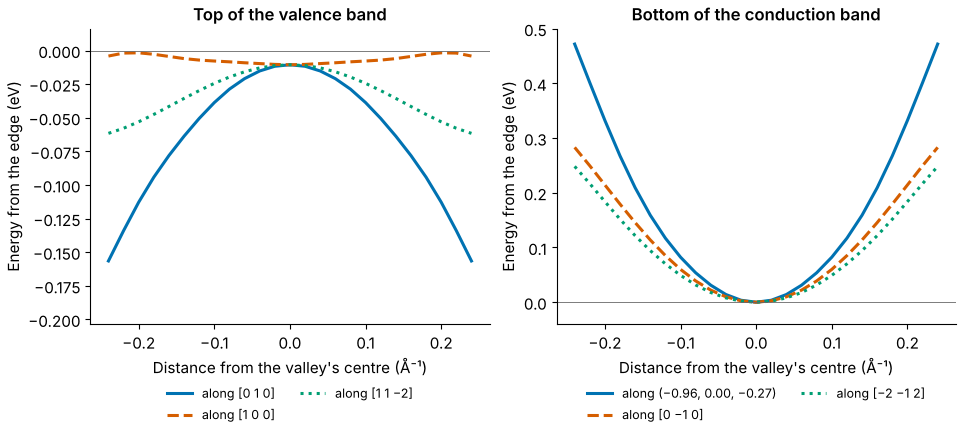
The interpolated bands of K2TlAgHg2Sb6O18 (F1-3) near each edge, in r²SCAN, along the three principal axes of that side's conductivity. Thick lines are the band at the edge, and thin ones any of the next three that come into view. The two panels have their own scales.

The band at the holes' edge, in eV from that edge, through k = (0, 0, 0):

| Distance (Å⁻¹) | Along [0 1 0] | Along [1 0 0] | Along [1 1 −2] |
| --- | --- | --- | --- |
| −0.24 | −0.1565 | −0.0041 | −0.0616 |
| −0.22 | −0.1340 | −0.0019 | −0.0578 |
| −0.20 | −0.1128 | −0.0017 | −0.0530 |
| −0.18 | −0.0942 | −0.0028 | −0.0475 |
| −0.16 | −0.0781 | −0.0044 | −0.0416 |
| −0.14 | −0.0637 | −0.0060 | −0.0356 |
| −0.12 | −0.0505 | −0.0071 | −0.0298 |
| −0.10 | −0.0387 | −0.0078 | −0.0244 |
| −0.08 | −0.0287 | −0.0084 | −0.0197 |
| −0.06 | −0.0209 | −0.0091 | −0.0158 |
| −0.04 | −0.0152 | −0.0097 | −0.0129 |
| −0.02 | −0.0117 | −0.0103 | −0.0112 |
| 0.00 | −0.0106 | −0.0106 | −0.0106 |
| 0.02 | −0.0117 | −0.0103 | −0.0112 |
| 0.04 | −0.0152 | −0.0097 | −0.0129 |
| 0.06 | −0.0209 | −0.0091 | −0.0158 |
| 0.08 | −0.0287 | −0.0084 | −0.0197 |
| 0.10 | −0.0387 | −0.0078 | −0.0244 |
| 0.12 | −0.0505 | −0.0071 | −0.0298 |
| 0.14 | −0.0637 | −0.0060 | −0.0356 |
| 0.16 | −0.0781 | −0.0044 | −0.0416 |
| 0.18 | −0.0942 | −0.0028 | −0.0475 |
| 0.20 | −0.1128 | −0.0017 | −0.0530 |
| 0.22 | −0.1340 | −0.0019 | −0.0578 |
| 0.24 | −0.1565 | −0.0041 | −0.0616 |

Its rise is its mean move away from the gap at ±0.04 Å⁻¹, and a parabola has m/mₑ = 3.81 eV Å² × k² over that rise. These masses are the fitted series' at this one point, and the next section's average over all the warm carriers. A rise that is smaller than the fit's miss of 3.7 meV gives only a rough one.

| Along | Rise (meV) | Mass (mₑ) |
| --- | --- | --- |
| [0 1 0] | 4.60 | 1.3 |
| [1 0 0] | −0.90 | bends towards the gap |
| [1 1 −2] | 2.30 | 2.7 |

The band at the electrons' edge, in eV from that edge, through k = (0, 0, 0):

| Distance (Å⁻¹) | Along (−0.96, 0.00, −0.27) | Along [0 −1 0] | Along [−2 −1 2] |
| --- | --- | --- | --- |
| −0.24 | 0.4718 | 0.2830 | 0.2483 |
| −0.22 | 0.4013 | 0.2494 | 0.2167 |
| −0.20 | 0.3322 | 0.2143 | 0.1839 |
| −0.18 | 0.2674 | 0.1793 | 0.1517 |
| −0.16 | 0.2092 | 0.1455 | 0.1216 |
| −0.14 | 0.1590 | 0.1138 | 0.0943 |
| −0.12 | 0.1170 | 0.0852 | 0.0701 |
| −0.10 | 0.0823 | 0.0600 | 0.0491 |
| −0.08 | 0.0538 | 0.0389 | 0.0315 |
| −0.06 | 0.0311 | 0.0221 | 0.0177 |
| −0.04 | 0.0141 | 0.0099 | 0.0079 |
| −0.02 | 0.0036 | 0.0025 | 0.0020 |
| 0.00 | 0.0000 | 0.0000 | 0.0000 |
| 0.02 | 0.0036 | 0.0025 | 0.0020 |
| 0.04 | 0.0141 | 0.0099 | 0.0079 |
| 0.06 | 0.0311 | 0.0221 | 0.0177 |
| 0.08 | 0.0538 | 0.0389 | 0.0315 |
| 0.10 | 0.0823 | 0.0600 | 0.0491 |
| 0.12 | 0.1170 | 0.0852 | 0.0701 |
| 0.14 | 0.1590 | 0.1138 | 0.0943 |
| 0.16 | 0.2092 | 0.1455 | 0.1216 |
| 0.18 | 0.2674 | 0.1793 | 0.1517 |
| 0.20 | 0.3322 | 0.2143 | 0.1839 |
| 0.22 | 0.4013 | 0.2494 | 0.2167 |
| 0.24 | 0.4718 | 0.2830 | 0.2483 |

Its rises and masses are found in the same way.

| Along | Rise (meV) | Mass (mₑ) |
| --- | --- | --- |
| (−0.96, 0.00, −0.27) | 14.10 | 0.43 |
| [0 −1 0] | 9.90 | 0.62 |
| [−2 −1 2] | 7.90 | 0.77 |

### Effective masses

The mass that counts for conduction averages over every valley and band that the carriers occupy. With one time τ between collisions, σ = ne²τ/m, so the calculated σ/τ and n give the tensor 1/m without any knowledge of τ.

For holes at 300 K, BoltzTraP2 returned these densities and conductivities, with σ/τ in 10¹⁶ S/(m s):

| Fermi level into the band (eV) | Holes per cm³ | xx | xy | xz | yy | yz | zz |
| --- | --- | --- | --- | --- | --- | --- | --- |
| −0.260 | 1.23×10¹⁶ | 0.0105 | −0.0001 | 0.0005 | 0.0138 | 0.0000 | 0.0056 |
| −0.240 | 2.66×10¹⁶ | 0.0227 | −0.0001 | 0.0011 | 0.0299 | 0.0000 | 0.0122 |
| −0.220 | 5.77×10¹⁶ | 0.0491 | −0.0003 | 0.0024 | 0.0649 | −0.0001 | 0.0265 |
| −0.200 | 1.25×10¹⁷ | 0.1065 | −0.0006 | 0.0052 | 0.1406 | −0.0002 | 0.0574 |
| −0.180 | 2.71×10¹⁷ | 0.2308 | −0.0012 | 0.0112 | 0.3046 | −0.0004 | 0.1244 |
| −0.160 | 5.87×10¹⁷ | 0.5001 | −0.0026 | 0.0243 | 0.6601 | −0.0009 | 0.2694 |
| −0.140 | 1.27×10¹⁸ | 1.0830 | −0.0056 | 0.0526 | 1.4296 | −0.0020 | 0.5833 |
| −0.120 | 2.75×10¹⁸ | 2.3430 | −0.0122 | 0.1137 | 3.0931 | −0.0044 | 1.2610 |
| −0.100 | 5.94×10¹⁸ | 5.0577 | −0.0264 | 0.2452 | 6.6778 | −0.0096 | 2.7173 |
| −0.080 | 1.28×10¹⁹ | 10.8657 | −0.0566 | 0.5258 | 14.3509 | −0.0208 | 5.8162 |
| −0.060 | 2.73×10¹⁹ | 23.1125 | −0.1203 | 1.1142 | 30.5455 | −0.0447 | 12.2752 |
| −0.040 | 5.71×10¹⁹ | 48.1956 | −0.2500 | 2.3046 | 63.7713 | −0.0952 | 25.1818 |

Between those rows, the 1.0×10¹⁷ holes per cm³ of a net doping of 10¹⁷ have this σ/τ, in the same unit:

```
    0.085220    -0.000444     0.004137
   -0.000444     0.112488    -0.000161
    0.004137    -0.000161     0.045929
```

Dividing by ne²/mₑ = 0.2818, also in that unit, gives 1/m in 1/mₑ:

```
    0.30242    -0.00158     0.01468
   -0.00158     0.39918    -0.00057
    0.01468    -0.00057     0.16299
```

Its principal masses are 2.5 along [0 1 0], 3.3 along [1 0 0] and 6.2 along [−1 −1 2]. The conductivity mass of grains side by side is their harmonic mean, 3.47 mₑ. The Fermi level lies 0.206 eV from the edge, inside the gap, where one parabolic band of free electrons would hold 8.77×10¹⁵ per cm³. The density-of-states mass is therefore (1.00×10¹⁷/8.77×10¹⁵)^(2/3) = 5.07 mₑ.

With four different tenths of the k-points left out of the fit, though never the two at the edges, the conductivity mass is 3.463, 3.505, 3.499 and 3.479. Its largest change, 0.035 mₑ, is taken as the error from the sampling.

For electrons at 300 K, BoltzTraP2 returned these densities and conductivities, with σ/τ in 10¹⁶ S/(m s):

| Fermi level into the band (eV) | Electrons per cm³ | xx | xy | xz | yy | yz | zz |
| --- | --- | --- | --- | --- | --- | --- | --- |
| −0.180 | 1.13×10¹⁶ | 0.0663 | 0.0000 | 0.0076 | 0.0481 | −0.0001 | 0.0415 |
| −0.160 | 2.44×10¹⁶ | 0.1436 | 0.0001 | 0.0164 | 0.1042 | −0.0002 | 0.0899 |
| −0.140 | 5.28×10¹⁶ | 0.3110 | 0.0002 | 0.0356 | 0.2256 | −0.0005 | 0.1947 |
| −0.120 | 1.14×10¹⁷ | 0.6729 | 0.0004 | 0.0769 | 0.4882 | −0.0011 | 0.4213 |
| −0.100 | 2.47×10¹⁷ | 1.4528 | 0.0009 | 0.1661 | 1.0540 | −0.0024 | 0.9095 |
| −0.080 | 5.31×10¹⁷ | 3.1227 | 0.0019 | 0.3568 | 2.2653 | −0.0051 | 1.9549 |
| −0.060 | 1.13×10¹⁸ | 6.6496 | 0.0040 | 0.7591 | 4.8231 | −0.0107 | 4.1627 |
| −0.040 | 2.36×10¹⁸ | 13.8977 | 0.0083 | 1.5836 | 10.0773 | −0.0215 | 8.6991 |
| −0.020 | 4.78×10¹⁸ | 28.0627 | 0.0170 | 3.1861 | 20.3359 | −0.0403 | 17.5604 |
| 0.000 | 9.16×10¹⁸ | 53.5934 | 0.0329 | 6.0493 | 38.7869 | −0.0650 | 33.5113 |
| +0.020 | 1.63×10¹⁹ | 94.9348 | 0.0614 | 10.6313 | 68.5339 | −0.0775 | 59.2568 |
| +0.040 | 2.67×10¹⁹ | 154.7410 | 0.1147 | 17.1787 | 111.2100 | −0.0302 | 96.2434 |
| +0.060 | 4.05×10¹⁹ | 233.3790 | 0.2160 | 25.7052 | 166.5230 | 0.1494 | 144.2670 |
| +0.080 | 5.75×10¹⁹ | 329.8680 | 0.3840 | 36.1128 | 232.8890 | 0.5240 | 202.0420 |
| +0.100 | 7.75×10¹⁹ | 442.8940 | 0.6119 | 48.2764 | 308.1910 | 1.1099 | 267.8270 |

Between those rows, the 1.0×10¹⁷ electrons per cm³ of a net doping of 10¹⁷ have this σ/τ, in the same unit:

```
    0.5888     0.0003     0.0673
    0.0003     0.4272    -0.0010
    0.0673    -0.0010     0.3686
```

Dividing by ne²/mₑ = 0.2818, also in that unit, gives 1/m in 1/mₑ:

```
    2.090     0.001     0.239
    0.001     1.516    -0.003
    0.239    -0.003     1.308
```

Its principal masses are 0.46 along (0.96, 0.00, 0.27), 0.66 along [0 1 0] and 0.81 along [−2 −1 2]. The conductivity mass of grains side by side is their harmonic mean, 0.611 mₑ. The Fermi level lies 0.123 eV from the edge, inside the gap, where one parabolic band of free electrons would hold 2.11×10¹⁷ per cm³. The density-of-states mass is therefore (1.00×10¹⁷/2.11×10¹⁷)^(2/3) = 0.608 mₑ.

With four different tenths of the k-points left out of the fit, though never the two at the edges, the conductivity mass is 0.6107, 0.6075, 0.6106 and 0.6109. Its largest change, 0.0030 mₑ, is taken as the error from the sampling. BoltzTraP2's four fits and sums, for both carriers, took 24 s on 4 CPUs (AMD EPYC).

Hotter carriers reach further from the edge, where a band is no longer a parabola and other valleys begin:

| Carriers | T (K) | Lightest | Middle | Heaviest | Conductivity mass | Density-of-states mass |
| --- | --- | --- | --- | --- | --- | --- |
| holes | 300 | 2.50 | 3.29 | 6.19 | 3.47 | 5.07 |
| holes | 600 | 3.19 | 3.70 | 12.1 | 4.50 | 4.76 |
| holes | 900 | 3.88 | 3.99 | 18.2 | 5.33 | 4.25 |
| electrons | 300 | 0.464 | 0.660 | 0.806 | 0.611 | 0.608 |
| electrons | 600 | 0.485 | 0.736 | 0.892 | 0.660 | 0.631 |
| electrons | 900 | 0.524 | 0.895 | 1.08 | 0.759 | 0.664 |

### The undoped crystal

A band holds carriers as N = 2(m kT/2πħ²)^(3/2) levels at its edge would, with m the density-of-states mass above. Heat then excites nᵢ = √(N_c N_v) exp(−E_g/2kT) of each kind. The gap is 1.783 + 1.491 = 3.274 eV, with the correction from the dielectric-dependent hybrid of r²SCAN, and is kept at its value for atoms at rest. Hybrids differ in how much exact exchange they mix in, and so in the gap. In the calculation of this polymorph's optics, HSE06 widens it by 2.407 − 1.783 = 0.624 eV. That would multiply nᵢ at 300 K by exp((1.491 − 0.624) eV/2kT), which is about 1.9×10⁷, and shows how uncertain nᵢ is.

| T (K) | N_c (per cm³) | N_v (per cm³) | E_g/2kT | nᵢ (per cm³) | Fermi level above the valence top (eV) |
| --- | --- | --- | --- | --- | --- |
| 300 | 1.19×10¹⁹ | 2.86×10²⁰ | 63.32 | 1.84×10⁻⁸ | 1.678 |
| 600 | 3.56×10¹⁹ | 7.38×10²⁰ | 31.66 | 2.88×10⁶ | 1.715 |
| 900 | 7.06×10¹⁹ | 1.14×10²¹ | 21.11 | 1.93×10¹¹ | 1.745 |

### The Hall effect

With one kind of carrier alone, a Hall measurement gives n/r in place of the carriers' density n. With one time between collisions, the factor r is 1 for a single parabolic band, and departs from it where bands are warped or where light and heavy carriers conduct together. The sums were taken on a mesh of 75×55×45. For each carrier, S is the sum of v²(−∂f/∂E) along an axis, in 1/mₑ, and A is that of the slopes times the band's curvature in the plane of two axes, in 1/mₑ². For a field along axis 3, r₃ = A₁₂/(S₁S₂), and likewise for the others. None is given where the carriers would have to move along an axis with a mass over 3, since they would hop. A time that changes with energy would raise r. The fit and these sums took 5 s on 16 CPUs (AMD EPYC).

For electrons, axes 1, 2 and 3 lie along (−0.96, 0.00, −0.27), [0 −1 0] and [−2 −1 2].

| T (K) | Per cm³ | S₁ | S₂ | S₃ | A₂₃ | A₁₃ | A₁₂ | r₁ | r₂ | r₃ |
| --- | --- | --- | --- | --- | --- | --- | --- | --- | --- | --- |
| 300 | 10¹⁷ | 2.157 | 1.515 | 1.240 | 1.883 | 2.676 | 3.272 | 1.00 | 1.00 | 1.00 |
| 300 | 10¹⁹ | 2.139 | 1.501 | 1.232 | 1.852 | 2.635 | 3.214 | 1.00 | 1.00 | 1.00 |
| 300 | 10²⁰ | 2.073 | 1.379 | 1.147 | 1.591 | 2.371 | 2.867 | 1.01 | 1.00 | 1.00 |
| 600 | 10¹⁷ | 2.062 | 1.359 | 1.122 | 1.580 | 2.328 | 2.850 | 1.04 | 1.01 | 1.02 |
| 600 | 10¹⁹ | 2.053 | 1.344 | 1.111 | 1.552 | 2.296 | 2.811 | 1.04 | 1.01 | 1.02 |
| 600 | 10²⁰ | 1.981 | 1.204 | 0.9991 | 1.292 | 1.997 | 2.469 | 1.07 | 1.01 | 1.03 |
| 900 | 10¹⁷ | 1.903 | 1.117 | 0.9323 | 1.206 | 1.846 | 2.295 | 1.16 | 1.04 | 1.08 |
| 900 | 10¹⁹ | 1.893 | 1.102 | 0.9206 | 1.182 | 1.816 | 2.260 | 1.16 | 1.05 | 1.08 |
| 900 | 10²⁰ | 1.807 | 0.9683 | 0.8147 | 0.9735 | 1.547 | 1.953 | 1.23 | 1.06 | 1.12 |

### Limits

A mass's error bar is its largest change when a tenth of the k-points is left out of the fit. That covers the sampling alone, and not the functional or the model. Two of the holes' bands meet within 0.1 eV of the edge. The series rounds such a crossing, which can move the mass by more than its error bar. Spin–orbit coupling is left out of F1-3, though heavy elements make up much of a band edge in the run that relaxed the cell, so that side's mass is uncertain. No Boltzmann mobility is given for holes. The holes' conductivity mass is over 3 electron masses, so they would go only about an atomic spacing between collisions, and band transport doesn't describe them. No Boltzmann mobility is given for electrons. It would need the static permittivity and the elastic constants of this cell from DFT. Whether the crystal can be doped is a question for its defects.
